# Simulated properties of Sr2HSN, polymorph S2

The nominal charges in Sr2HSN are Sr +2, H +1, S -2 and N -3. A structure search gave the polymorphs and their orderings their names. “The learned potential” is the interatomic potential of that search. Our DFT code, like VASP, is a plane-wave DFT code. These logs supplement a report on the compound, whose other calculations supply the inputs that aren't derived here.

S2, an ordered state, as relaxed in r²SCAN+rVV10 with no U, in fractional coordinates:
Pmn21; a 4.014, b 23.927, c 6.012, α 90.0, β 90.0, γ 90.0
Sr 2a 0.000 0.956 0.028
Sr 2a 0.500 0.710 0.527
Sr 2a 0.000 0.804 0.130
Sr 2a 0.500 0.862 0.631
Sr 2a 0.000 0.623 0.024
Sr 2a 0.000 0.471 0.921
H 2a 0.000 0.771 0.690
H 2a 0.500 0.895 0.191
H 2a 0.000 0.438 0.361
S 2a 0.000 0.618 0.526
S 2a 0.000 0.951 0.525
S 2a 0.500 0.716 0.025
N 2a 0.000 0.789 0.533
N 2a 0.500 0.878 0.033
N 2a 0.000 0.456 0.518
Sr has 5 or 6 S/N at 2.45–3.03 Å; H has 1 N at 1.04 Å.
By those neighbours, the Sr polyhedra share corners and edges with one another and form a three-dimensional network; no two H share an anion. All the bonds between cations and anions together form a three-dimensional network.

A calculation below may use another cell or other axes, or relax the structure again.

## Charges and bonding of Sr2HSN in polymorph S2

It is one ordered structure, in space group Pmn21.

Bader's analysis divides space at the surfaces across which the electron density has no gradient, so that each nucleus has a basin. The basins were found in the density of all electrons, rebuilt from the projector-augmented waves, with the weights of Yu and Trinkle in critic2. The smooth valence density was then added up in them, since a grid can't resolve the cusps at the nuclei.

The cell has 30 atoms, and these vectors in Å, which fix the axes x, y and z and all fractional coordinates: a₁ = (-4.0138, 0.0000, 0.0000); a₂ = (0.0000, 0.0000, -6.0119); a₃ = (0.0000, -23.9270, 0.0000). The density is that of r²SCAN+rVV10 in VASP at 600 eV, on a 6×4×1 mesh of k-points, and is tabulated on a grid of 60×90×360 points.

```
       N       E                     dE             d eps       ncg     rms          rms(c)
DAV:   1    -0.404703139409E+03   -0.40470E+03   -0.41833E+01  4488   0.276E+01    0.319E+01
DAV:   2    -0.401089621280E+03    0.36135E+01   -0.18752E+01  4288   0.138E+01    0.234E+01
DAV:   3    -0.401127573243E+03   -0.37952E-01   -0.15742E+00  3760   0.418E+00    0.465E+00
DAV:   4    -0.401134038392E+03   -0.64651E-02   -0.84423E-02  4424   0.122E+00    0.809E-01
DAV:   5    -0.401133492130E+03    0.54626E-03   -0.35413E-02  4128   0.577E-01    0.103E+00
DAV:   6    -0.401131987832E+03    0.15043E-02   -0.77524E-03  4136   0.328E-01    0.784E-02
DAV:   7    -0.401132005696E+03   -0.17864E-04   -0.94308E-04  3800   0.928E-02    0.430E-02
DAV:   8    -0.401132003474E+03    0.22217E-05   -0.10077E-04  3504   0.410E-02    0.706E-02
DAV:   9    -0.401132003465E+03    0.94878E-08   -0.10237E-05  2216   0.199E-02
   1 F= -.40113200E+03 E0= -.40113200E+03  d E =-.319593E-18
```

This is critic2's table, with the atoms in order of atomic number. Volumes are in bohr³, each of 0.14818 Å³. The last column has the valence electrons in each basin, and the columns cp, ncp and mult, which label the sites, aren't used. Nor are Pop and Lap, the sums of the whole density and its Laplacian, which the cusps spoil.

```
* Integrated atomic properties
# Integrable properties 1 to 4
# Id   cp   ncp   Name  Z   mult     Volume            Pop             Lap          electrons
  1    1    1      H    1   --   2.98281950E+01  7.67059598E-01 -1.09562617E-01  7.65942570E-01
  2    2    2      H    1   --   2.98483171E+01  7.67106205E-01 -1.21962315E-01  7.65990275E-01
  3    3    3      H    1   --   2.98854198E+01  7.68707221E-01 -3.81015953E-02  7.67615816E-01
  4    4    3      H    1   --   2.98854198E+01  7.68707221E-01 -3.81015953E-02  7.67615816E-01
  5    5    2      H    1   --   2.98483171E+01  7.67106205E-01 -1.21962315E-01  7.65990275E-01
  6    6    1      H    1   --   2.98281950E+01  7.67059598E-01 -1.09562617E-01  7.65942570E-01
  7    7    4      N    7   --   1.37588607E+02  8.86007005E+00  8.15534828E-02  6.71300410E+00
  8    8    5      N    7   --   1.37585370E+02  8.86702159E+00  7.80467320E-02  6.71296837E+00
  9    9    6      N    7   --   1.37562797E+02  8.73221923E+00 -3.65981779E-01  6.71140487E+00
  10   10   6      N    7   --   1.37562797E+02  8.73221923E+00 -3.65981779E-01  6.71140487E+00
  11   11   5      N    7   --   1.37585370E+02  8.86702159E+00  7.80467320E-02  6.71296837E+00
  12   12   4      N    7   --   1.37588607E+02  8.86007005E+00  8.15534828E-02  6.71300410E+00
  13   13   7      S    16  --   2.28719980E+02  1.73575446E+01 -1.00066509E+00  7.50358394E+00
  14   14   8      S    16  --   2.28748221E+02  1.75421687E+01 -4.56698458E-02  7.50362658E+00
  15   15   7      S    16  --   2.28719980E+02  1.73575446E+01 -1.00066509E+00  7.50358394E+00
  16   16   9      S    16  --   2.28719857E+02  1.76901200E+01 -2.02996217E-02  7.50361020E+00
  17   17   8      S    16  --   2.28748221E+02  1.75421687E+01 -4.56698458E-02  7.50362658E+00
  18   18   9      S    16  --   2.28719857E+02  1.76901200E+01 -2.02996217E-02  7.50361020E+00
  19   19   10     Sr   38  --   1.25203592E+02  3.51212304E+01 -3.79006969E-02  8.50425044E+00
  20   20   11     Sr   38  --   1.25193543E+02  3.51128512E+01 -6.45137382E-02  8.50432481E+00
  21   21   12     Sr   38  --   1.28023553E+02  3.52920459E+01  1.02935182E-01  8.51323611E+00
  22   22   13     Sr   38  --   1.28027197E+02  3.53771040E+01  1.31370187E-01  8.51304632E+00
  23   23   14     Sr   38  --   1.25204717E+02  3.82693559E+01  9.84185663E-01  8.50429910E+00
  24   24   14     Sr   38  --   1.25204717E+02  3.82693559E+01  9.84185663E-01  8.50429910E+00
  25   25   15     Sr   38  --   1.28024786E+02  3.58325194E+01  4.26566048E-01  8.51309719E+00
  26   26   15     Sr   38  --   1.28024786E+02  3.58325194E+01  4.26566048E-01  8.51309719E+00
  27   27   11     Sr   38  --   1.25193543E+02  3.51128512E+01 -6.45137383E-02  8.50432481E+00
  28   28   10     Sr   38  --   1.25203592E+02  3.51212304E+01 -3.79006969E-02  8.50425044E+00
  29   29   13     Sr   38  --   1.28027197E+02  3.53771040E+01  1.31370187E-01  8.51304632E+00
  30   30   12     Sr   38  --   1.28023553E+02  3.52920459E+01  1.02935183E-01  8.51323611E+00
------------------------------------------------------------------------------------------------
  Sum                            3.89632830E+03  5.92714248E+02  2.82526780E-12  1.92000001E+02
```

critic2 took 5.3 s, reading the grids included, with 16 threads (AMD EPYC).

The basins hold 192.000 of the cell's 192 valence electrons, and fill 577.38 of its 577.38 Å³. An atom's charge is the valence count that the calculation gives it, less the electrons N in its basin. Its radius is that of a sphere of the basin's volume.

| Site | Atoms | Fractional position | Valence | N | Charge (e) | Volume (Å³) | Radius (Å) |
| --- | --- | --- | --- | --- | --- | --- | --- |
| Sr1 | 2 | 0.000 0.028 0.044 | 10 | 8.504 | +1.496 | 18.55 | 1.64 |
| Sr2 | 2 | 0.500 0.527 0.290 | 10 | 8.504 | +1.496 | 18.55 | 1.64 |
| Sr3 | 2 | 0.000 0.130 0.196 | 10 | 8.513 | +1.487 | 18.97 | 1.65 |
| Sr4 | 2 | 0.500 0.631 0.138 | 10 | 8.513 | +1.487 | 18.97 | 1.65 |
| Sr5 | 2 | 0.000 0.024 0.377 | 10 | 8.504 | +1.496 | 18.55 | 1.64 |
| Sr6 | 2 | 0.000 0.921 0.529 | 10 | 8.513 | +1.487 | 18.97 | 1.65 |
| H1 | 2 | 0.000 0.690 0.229 | 1 | 0.766 | +0.234 | 4.42 | 1.02 |
| H2 | 2 | 0.500 0.191 0.105 | 1 | 0.766 | +0.234 | 4.42 | 1.02 |
| H3 | 2 | 0.000 0.361 0.562 | 1 | 0.768 | +0.232 | 4.43 | 1.02 |
| S1 | 2 | 0.000 0.526 0.382 | 6 | 7.504 | -1.504 | 33.89 | 2.01 |
| S2 | 2 | 0.000 0.525 0.049 | 6 | 7.504 | -1.504 | 33.90 | 2.01 |
| S3 | 2 | 0.500 0.025 0.284 | 6 | 7.504 | -1.504 | 33.89 | 2.01 |
| N1 | 2 | 0.000 0.533 0.211 | 5 | 6.713 | -1.713 | 20.39 | 1.69 |
| N2 | 2 | 0.500 0.033 0.122 | 5 | 6.713 | -1.713 | 20.39 | 1.69 |
| N3 | 2 | 0.000 0.518 0.544 | 5 | 6.711 | -1.711 | 20.38 | 1.69 |

For an error bar the charges were found again in r²SCAN with lighter settings: 500 eV, a 3×2×1 mesh, a grid of 48×72×288 points and no rVV10.

```
* Integrated atomic properties
# Integrable properties 1 to 4
# Id   cp   ncp   Name  Z   mult     Volume            Pop             Lap          electrons
  1    1    1      H    1   --   2.92337852E+01  7.50969612E-01 -1.02572575E-01  7.49655926E-01
  2    2    2      H    1   --   2.92412112E+01  7.50714674E-01 -9.72386079E-02  7.49386032E-01
  3    3    3      H    1   --   2.91722030E+01  7.48332217E-01  1.90861923E-01  7.46950540E-01
  4    4    3      H    1   --   2.91722030E+01  7.48332217E-01  1.90861923E-01  7.46950540E-01
  5    5    2      H    1   --   2.92412112E+01  7.50714674E-01 -9.72386079E-02  7.49386032E-01
  6    6    1      H    1   --   2.92337852E+01  7.50969612E-01 -1.02572575E-01  7.49655926E-01
  7    7    4      N    7   --   1.37953967E+02  8.73214748E+00 -8.55145217E-02  6.73022549E+00
  8    8    5      N    7   --   1.37949459E+02  8.72686963E+00 -6.49165242E-02  6.73043502E+00
  9    9    6      N    7   --   1.38038984E+02  8.74828268E+00  1.80168376E-02  6.73297826E+00
  10   10   6      N    7   --   1.38038984E+02  8.74828268E+00  1.80168376E-02  6.73297826E+00
  11   11   5      N    7   --   1.37949459E+02  8.72686963E+00 -6.49165241E-02  6.73043502E+00
  12   12   4      N    7   --   1.37953967E+02  8.73214748E+00 -8.55145218E-02  6.73022549E+00
  13   13   7      S    16  --   2.28905472E+02  2.01504494E+01 -2.87099361E-01  7.51138745E+00
  14   14   8      S    16  --   2.28926386E+02  1.92100464E+01 -3.74706626E-01  7.51129563E+00
  15   15   7      S    16  --   2.28905472E+02  2.01504494E+01 -2.87099361E-01  7.51138745E+00
  16   16   9      S    16  --   2.28899861E+02  1.86737515E+01 -3.19203904E-01  7.51131714E+00
  17   17   8      S    16  --   2.28926386E+02  1.92100464E+01 -3.74706626E-01  7.51129563E+00
  18   18   9      S    16  --   2.28899861E+02  1.86737515E+01 -3.19203904E-01  7.51131714E+00
  19   19   10     Sr   38  --   1.25151577E+02  3.53801440E+01  3.49016654E-01  8.49797128E+00
  20   20   11     Sr   38  --   1.25137117E+02  3.53865808E+01  3.24773699E-01  8.49799225E+00
  21   21   12     Sr   38  --   1.28133254E+02  3.49649577E+01  1.82422364E-01  8.51093919E+00
  22   22   13     Sr   38  --   1.28136449E+02  3.49510929E+01  1.55025693E-01  8.51075178E+00
  23   23   14     Sr   38  --   1.25145211E+02  3.49191420E+01  2.33841365E-01  8.49789745E+00
  24   24   14     Sr   38  --   1.25145211E+02  3.49191420E+01  2.33841365E-01  8.49789745E+00
  25   25   15     Sr   38  --   1.28139216E+02  3.51601249E+01 -1.22706415E-01  8.51081700E+00
  26   26   15     Sr   38  --   1.28139216E+02  3.51601249E+01 -1.22706415E-01  8.51081700E+00
  27   27   11     Sr   38  --   1.25137117E+02  3.53865808E+01  3.24773699E-01  8.49799225E+00
  28   28   10     Sr   38  --   1.25151577E+02  3.53801440E+01  3.49016654E-01  8.49797128E+00
  29   29   13     Sr   38  --   1.28136449E+02  3.49510929E+01  1.55025693E-01  8.51075178E+00
  30   30   12     Sr   38  --   1.28133254E+02  3.49649577E+01  1.82422364E-01  8.51093919E+00
------------------------------------------------------------------------------------------------
  Sum                            3.89632830E+03  5.94507212E+02  1.92551530E-12  1.92000001E+02
```

critic2 took 1.9 s, reading the grids included, with 16 threads (AMD EPYC).

Then they were found with those settings in the hybrid HSE06.

```
       N       E                     dE             d eps       ncg     rms          rms(c)
DAV:   1    -0.238973533593E+03   -0.23897E+03   -0.26687E+00   960   0.739E+00    0.164E+01
DAV:   2    -0.239000192007E+03   -0.26658E-01   -0.15722E-01  1470   0.167E+00    0.233E+01
DAV:   3    -0.239001523297E+03   -0.13313E-02   -0.64600E-03  1350   0.267E-01    0.186E+01
DAV:   4    -0.239001472871E+03    0.50426E-04   -0.38921E-04   825   0.941E-02    0.141E+01
DAV:   5    -0.239001406200E+03    0.66672E-04   -0.26280E-04   705   0.851E-02    0.106E+01
DAV:   6    -0.239001409126E+03   -0.29260E-05   -0.20741E-04   660   0.769E-02    0.803E+00
DAV:   7    -0.239001436493E+03   -0.27368E-04   -0.16043E-04   660   0.756E-02    0.606E+00
DAV:   8    -0.239001463282E+03   -0.26788E-04   -0.11162E-04   660   0.699E-02    0.456E+00
DAV:   9    -0.239001485585E+03   -0.22303E-04   -0.72830E-05   660   0.471E-02    0.342E+00
DAV:  10    -0.239001501202E+03   -0.15616E-04   -0.31287E-05   615   0.416E-02    0.257E+00
DAV:  11    -0.239001512403E+03   -0.11201E-04   -0.18226E-05   615   0.255E-02    0.191E+00
DAV:  12    -0.239001520370E+03   -0.79668E-05   -0.93552E-06   615   0.218E-02    0.142E+00
DAV:  13    -0.239001526094E+03   -0.57244E-05   -0.64764E-06   600   0.173E-02    0.106E+00
DAV:  14    -0.239001530028E+03   -0.39342E-05   -0.41188E-06   570   0.135E-02
   1 F= -.23900153E+03 E0= -.23900153E+03  d E =-.255860E-11
```

```
* Integrated atomic properties
# Integrable properties 1 to 4
# Id   cp   ncp   Name  Z   mult     Volume            Pop             Lap          electrons
  1    1    1      H    1   --   2.89232287E+01  7.45443686E-01 -9.38499748E-02  7.44245993E-01
  2    2    2      H    1   --   2.89288512E+01  7.45133420E-01 -9.04129678E-02  7.43930697E-01
  3    3    3      H    1   --   2.88620658E+01  7.42807750E-01  1.92620967E-01  7.41546642E-01
  4    4    3      H    1   --   2.88620614E+01  7.42807653E-01  1.92620922E-01  7.41546546E-01
  5    5    2      H    1   --   2.89288518E+01  7.45133564E-01 -9.04132181E-02  7.43930825E-01
  6    6    1      H    1   --   2.89232299E+01  7.45443784E-01 -9.38498814E-02  7.44245940E-01
  7    7    4      N    7   --   1.38365991E+02  8.74484379E+00 -9.64517788E-02  6.74217749E+00
  8    8    5      N    7   --   1.38361779E+02  8.73964977E+00 -6.37970114E-02  6.74242017E+00
  9    9    6      N    7   --   1.38449964E+02  8.76099051E+00  1.37351313E-02  6.74493004E+00
  10   10   6      N    7   --   1.38449965E+02  8.76099032E+00  1.37342607E-02  6.74493009E+00
  11   11   5      N    7   --   1.38361792E+02  8.73964985E+00 -6.37953456E-02  6.74242011E+00
  12   12   4      N    7   --   1.38365992E+02  8.74484398E+00 -9.64502128E-02  6.74217748E+00
  13   13   7      S    16  --   2.28971515E+02  2.01488973E+01 -3.33138084E-01  7.50973222E+00
  14   14   8      S    16  --   2.28990520E+02  1.92084792E+01 -4.29010685E-01  7.50964517E+00
  15   15   7      S    16  --   2.28971507E+02  2.01488974E+01 -3.33136107E-01  7.50973200E+00
  16   16   9      S    16  --   2.28964546E+02  1.86721913E+01 -3.79775987E-01  7.50965868E+00
  17   17   8      S    16  --   2.28990516E+02  1.92084792E+01 -4.29008489E-01  7.50964500E+00
  18   18   9      S    16  --   2.28964530E+02  1.86721916E+01 -3.79773288E-01  7.50965844E+00
  19   19   10     Sr   38  --   1.25169056E+02  3.53793109E+01  4.13357365E-01  8.49753033E+00
  20   20   11     Sr   38  --   1.25154618E+02  3.53857488E+01  3.84698976E-01  8.49756702E+00
  21   21   12     Sr   38  --   1.27950569E+02  3.49602037E+01  1.73474895E-01  8.50648278E+00
  22   22   13     Sr   38  --   1.27953415E+02  3.49463586E+01  1.48378874E-01  8.50630604E+00
  23   23   14     Sr   38  --   1.25162041E+02  3.49183038E+01  2.84858141E-01  8.49745992E+00
  24   24   14     Sr   38  --   1.25162039E+02  3.49183037E+01  2.84858070E-01  8.49745989E+00
  25   25   15     Sr   38  --   1.27956023E+02  3.51553584E+01 -1.24690793E-01  8.50636820E+00
  26   26   15     Sr   38  --   1.27956023E+02  3.51553583E+01 -1.24690645E-01  8.50636824E+00
  27   27   11     Sr   38  --   1.25154607E+02  3.53857485E+01  3.84697250E-01  8.49756664E+00
  28   28   10     Sr   38  --   1.25169045E+02  3.53793109E+01  4.13355521E-01  8.49752995E+00
  29   29   13     Sr   38  --   1.27953403E+02  3.49463579E+01  1.48379386E-01  8.50630607E+00
  30   30   12     Sr   38  --   1.27950558E+02  3.49602045E+01  1.73474711E-01  8.50648227E+00
------------------------------------------------------------------------------------------------
  Sum                            3.89632830E+03  5.94507442E+02 -3.13366000E-12  1.92000001E+02
```

The error bar is the root of the sum of the squares of the two changes in each element's mean. It covers the settings and the choice between these two functionals, and not the choice of how to divide space.

| Element | First run (e) | Lighter settings (e) | HSE06 (e) | ± |
| --- | --- | --- | --- | --- |
| Sr | +1.491 | +1.496 | +1.498 | 0.005 |
| H | +0.234 | +0.251 | +0.257 | 0.019 |
| S | -1.504 | -1.511 | -1.510 | 0.008 |
| N | -1.712 | -1.731 | -1.743 | 0.022 |

Hirshfeld's rule divides space otherwise. It shares the density at each point among the atoms in proportion to their free, neutral densities, and usually gives smaller charges. Here it was applied to the smooth valence density of the first run.

```
* Integrated atomic properties
# Integrable properties 1 to 4
# Id   cp   ncp   Name  Z   mult     Volume            Pop             Lap          electrons
  1    1    1      H    1   --   3.16087765E+01  9.77911359E-01  7.94858617E-01  9.71965809E-01
  2    2    2      H    1   --   3.16107970E+01  9.77893237E-01  7.95074884E-01  9.71946220E-01
  3    3    3      H    1   --   3.16091715E+01  9.77922286E-01  7.88257360E-01  9.71989870E-01
  4    4    3      H    1   --   3.16091715E+01  9.77922286E-01  7.88257360E-01  9.71989870E-01
  5    5    2      H    1   --   3.16107970E+01  9.77893237E-01  7.95074884E-01  9.71946220E-01
  6    6    1      H    1   --   3.16087765E+01  9.77911359E-01  7.94858617E-01  9.71965809E-01
  7    7    4      N    7   --   6.96276648E+01  7.60300124E+00 -2.65659469E+00  5.45988901E+00
  8    8    5      N    7   --   6.96292164E+01  7.60993910E+00 -2.65731875E+00  5.45984592E+00
  9    9    6      N    7   --   6.96323615E+01  7.47668011E+00 -2.64372949E+00  5.45983830E+00
  10   10   6      N    7   --   6.96323615E+01  7.47668011E+00 -2.64372949E+00  5.45983830E+00
  11   11   5      N    7   --   6.96292164E+01  7.60993910E+00 -2.65731875E+00  5.45984592E+00
  12   12   4      N    7   --   6.96276648E+01  7.60300124E+00 -2.65659469E+00  5.45988901E+00
  13   13   7      S    16  --   1.37330920E+02  1.61204957E+01 -1.83301094E+00  6.27916181E+00
  14   14   8      S    16  --   1.37343376E+02  1.63051024E+01 -1.83710613E+00  6.27919023E+00
  15   15   7      S    16  --   1.37330920E+02  1.61204957E+01 -1.83301094E+00  6.27916181E+00
  16   16   9      S    16  --   1.37333580E+02  1.64530160E+01 -1.84046039E+00  6.27912472E+00
  17   17   8      S    16  --   1.37343376E+02  1.63051024E+01 -1.83710613E+00  6.27919023E+00
  18   18   9      S    16  --   1.37333580E+02  1.64530160E+01 -1.84046039E+00  6.27912472E+00
  19   19   10     Sr   38  --   2.07510663E+02  3.62846185E+01  1.81404034E+00  9.65986267E+00
  20   20   11     Sr   38  --   2.07467700E+02  3.62762754E+01  1.81395299E+00  9.65997506E+00
  21   21   12     Sr   38  --   2.03304431E+02  3.64119233E+01  1.88607092E+00  9.62913759E+00
  22   22   13     Sr   38  --   2.03331582E+02  3.64971306E+01  1.88526954E+00  9.62909144E+00
  23   23   14     Sr   38  --   2.07492486E+02  3.94327385E+01  1.81122361E+00  9.65990892E+00
  24   24   14     Sr   38  --   2.07492486E+02  3.94327385E+01  1.81122361E+00  9.65990892E+00
  25   25   15     Sr   38  --   2.03331428E+02  3.69524763E+01  1.87947211E+00  9.62907314E+00
  26   26   15     Sr   38  --   2.03331428E+02  3.69524763E+01  1.87947211E+00  9.62907314E+00
  27   27   11     Sr   38  --   2.07467700E+02  3.62762754E+01  1.81395299E+00  9.65997506E+00
  28   28   10     Sr   38  --   2.07510663E+02  3.62846185E+01  1.81404034E+00  9.65986267E+00
  29   29   13     Sr   38  --   2.03331582E+02  3.64971306E+01  1.88526954E+00  9.62909144E+00
  30   30   12     Sr   38  --   2.03304431E+02  3.64119233E+01  1.88607092E+00  9.62913759E+00
------------------------------------------------------------------------------------------------
  Sum                            3.89632830E+03  5.92714248E+02  1.48072443E-10  1.92000001E+02
```

critic2 took 15.3 s, reading the grids included, with 16 threads (AMD EPYC).

| Element | Valence | Mean N | Hirshfeld charge (e) | Bader charge (e) |
| --- | --- | --- | --- | --- |
| Sr | 10 | 9.645 | +0.355 | +1.491 |
| H | 1 | 0.972 | +0.028 | +0.234 |
| S | 6 | 6.279 | -0.279 | -1.504 |
| N | 5 | 5.460 | -0.460 | -1.712 |

The nominal charges are oxidation states that were assumed with the composition, and not calculated, so they need not be this structure's. Against them the mean Bader charges are Sr +1.49 for +2 (75%), H +0.23 for +1 (23%), S -1.50 for -2 (75%) and N -1.71 for -3 (57%).

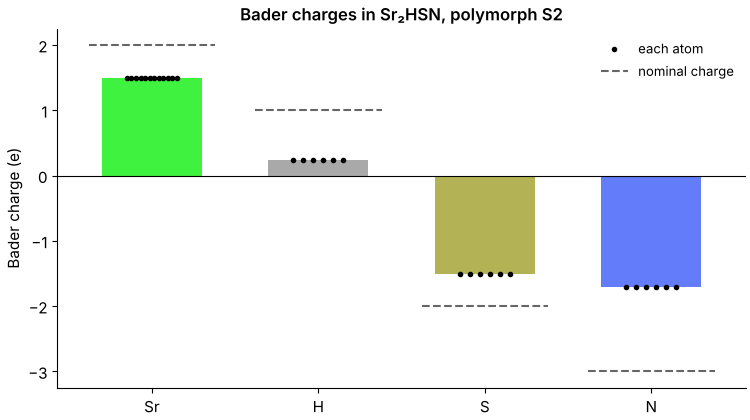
The Bader charge of each atom (dots) and each element's mean (bars), with the assumed nominal charges (dashed).

Neighbours are pairs with no third atom in the sphere that they span, and within 1.2 times either atom's nearest distance, with each distance scaled by the two covalent radii. A contact with under a fifth of the density of the densest one between the same elements is left out, as is one whose line dips twice. Along each pair's straight line the density of all electrons was interpolated, and its least value found. That lies close to the bond critical point of an unbent bond. It is low where closed shells touch, and higher where electrons are shared. Its place divides the distance into two radii.

| Pair | Distance (Å) | In the cell | Least density (e/Å³) | First radius (Å) | Second radius (Å) |
| --- | --- | --- | --- | --- | --- |
| H1–N1 | 1.036 | 2 | 2.116 | 0.28 | 0.76 |
| H2–N2 | 1.036 | 2 | 2.116 | 0.28 | 0.76 |
| H3–N3 | 1.036 | 2 | 2.116 | 0.28 | 0.76 |
| Sr3–N1 | 2.448 | 2 | 0.283 | 1.27 | 1.18 |
| Sr4–N2 | 2.449 | 2 | 0.283 | 1.27 | 1.18 |
| Sr6–N3 | 2.449 | 2 | 0.283 | 1.27 | 1.18 |
| Sr3–N2 | 2.728 | 4 | 0.193 | 1.36 | 1.36 |
| Sr4–N1 | 2.728 | 4 | 0.193 | 1.36 | 1.36 |
| Sr6–N3 | 2.728 | 4 | 0.193 | 1.36 | 1.36 |
| Sr1–N2 | 2.751 | 4 | 0.182 | 1.40 | 1.35 |
| Sr2–N1 | 2.751 | 4 | 0.182 | 1.40 | 1.35 |
| Sr5–N3 | 2.751 | 4 | 0.182 | 1.40 | 1.35 |
| Sr3–S3 | 2.988 | 4 | 0.167 | 1.40 | 1.58 |
| Sr4–S2 | 2.988 | 4 | 0.167 | 1.40 | 1.58 |
| Sr6–S1 | 2.988 | 4 | 0.167 | 1.40 | 1.58 |
| Sr1–S2 | 2.991 | 2 | 0.165 | 1.41 | 1.59 |
| Sr2–S3 | 2.992 | 2 | 0.165 | 1.41 | 1.59 |
| Sr5–S1 | 2.992 | 2 | 0.164 | 1.41 | 1.59 |
| Sr2–S1 | 2.993 | 4 | 0.166 | 1.41 | 1.59 |
| Sr1–S2 | 2.994 | 4 | 0.165 | 1.41 | 1.59 |
| Sr5–S3 | 2.994 | 4 | 0.165 | 1.41 | 1.59 |
| Sr2–S3 | 3.025 | 2 | 0.156 | 1.42 | 1.60 |
| Sr5–S1 | 3.025 | 2 | 0.156 | 1.42 | 1.60 |
| Sr1–S2 | 3.027 | 2 | 0.156 | 1.42 | 1.60 |
| Sr1–H2 | 2.668 | 4 | 0.119 | 1.49 | 1.17 |
| Sr2–H1 | 2.669 | 4 | 0.119 | 1.49 | 1.17 |
| Sr5–H3 | 2.669 | 4 | 0.119 | 1.49 | 1.17 |
| Sr1–Sr3 | 3.685 | 2 | 0.047 | 1.84 | 1.84 |
| Sr2–Sr4 | 3.686 | 2 | 0.047 | 1.84 | 1.84 |
| Sr5–Sr6 | 3.686 | 2 | 0.047 | 1.84 | 1.84 |
| Sr2–Sr5 | 4.159 | 4 | 0.040 | 2.08 | 2.08 |
| Sr1–Sr1 | 4.175 | 4 | 0.040 | 2.09 | 2.09 |
| Sr2–Sr5 | 4.192 | 4 | 0.040 | 2.10 | 2.10 |

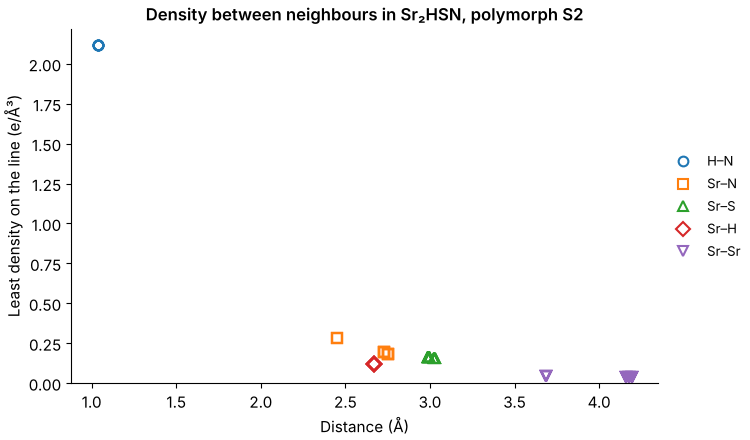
The least electron density on the straight line between each pair of neighbours, against their distance.

This is the density in e/Å³ along the densest contact of each pair of elements, against the share of the way from the first atom to the second.

| Share | H–N, 1.04 Å | Sr–N, 2.45 Å | Sr–S, 2.99 Å | Sr–H, 2.67 Å | Sr–Sr, 3.69 Å |
| --- | --- | --- | --- | --- | --- |
| 0.15 | 2.3 | 18.6 | 7.37 | 12.2 | 3.85 |
| 0.20 | 2.18 | 5.29 | 3.23 | 4.19 | 1.91 |
| 0.25 | 2.12 | 2.99 | 1.84 | 2.5 | 0.83 |
| 0.30 | 2.12 | 1.86 | 0.95 | 1.45 | 0.331 |
| 0.35 | 2.17 | 1.09 | 0.472 | 0.782 | 0.139 |
| 0.40 | 2.25 | 0.624 | 0.252 | 0.409 | 0.0722 |
| 0.45 | 2.37 | 0.381 | 0.174 | 0.224 | 0.0515 |
| 0.50 | 2.52 | 0.289 | 0.174 | 0.143 | 0.0471 |
| 0.55 | 2.71 | 0.3 | 0.225 | 0.12 | 0.0517 |
| 0.60 | 2.93 | 0.395 | 0.326 | 0.129 | 0.0723 |
| 0.65 | 3.19 | 0.589 | 0.491 | 0.164 | 0.138 |
| 0.70 | 3.64 | 0.931 | 0.732 | 0.229 | 0.33 |
| 0.75 | 4.97 | 1.47 | 1.03 | 0.331 | 0.825 |
| 0.80 | 9.67 | 2.26 | 1.34 | 0.497 | 1.9 |
| 0.85 | 27.6 | 3.23 | 2.62 | 0.775 | 3.84 |

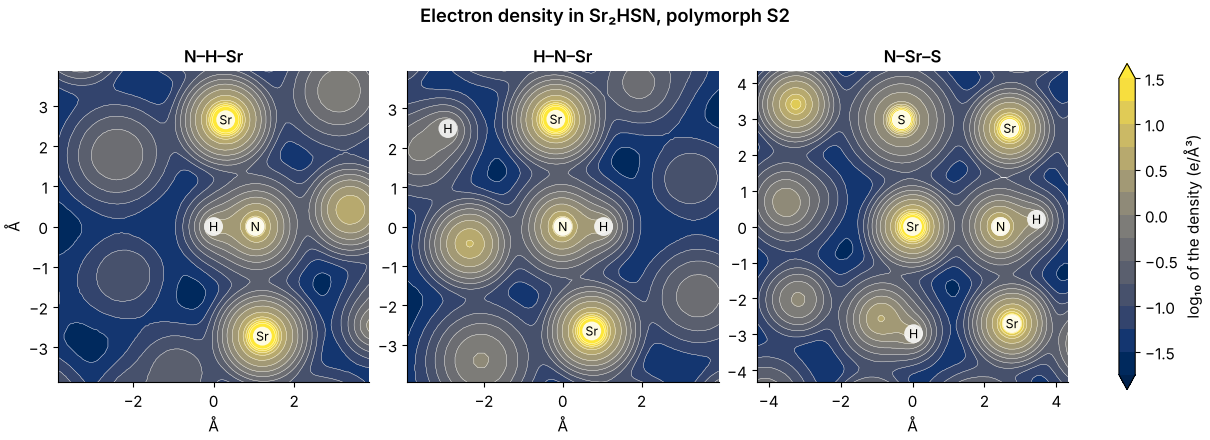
The density of all electrons in planes through N–H–Sr, H–N–Sr and N–Sr–S, with contours a quarter of a decade apart. Atoms within 0.35 Å of a plane are labelled.

The electron localisation function, ELF, is near 1 where electrons pair, 0.5 in a uniform gas, and near 0 between closed shells. It was found from the smooth valence orbitals on a grid of 24×36×144 points, so it is only qualitative near a nucleus, and means nothing inside the cores. These are its values along the same lines.

| Share | H–N | Sr–N | Sr–S | Sr–H | Sr–Sr |
| --- | --- | --- | --- | --- | --- |
| 0.25 | 0.97 | 0.87 | 0.88 | 0.89 | 0.82 |
| 0.30 | 0.95 | 0.86 | 0.81 | 0.87 | 0.52 |
| 0.35 | 0.93 | 0.78 | 0.55 | 0.78 | 0.15 |
| 0.40 | 0.91 | 0.49 | 0.20 | 0.52 | 0.04 |
| 0.45 | 0.87 | 0.19 | 0.09 | 0.20 | 0.03 |
| 0.50 | 0.81 | 0.10 | 0.16 | 0.07 | 0.03 |
| 0.55 | 0.74 | 0.16 | 0.48 | 0.06 | 0.03 |
| 0.60 | 0.64 | 0.39 | 0.75 | 0.12 | 0.04 |
| 0.65 | 0.52 | 0.67 | 0.84 | 0.27 | 0.14 |
| 0.70 | 0.40 | 0.78 | 0.87 | 0.48 | 0.50 |
| 0.75 | 0.28 | 0.81 | 0.85 | 0.67 | 0.80 |

| Pair | Mean ELF where the density is least |
| --- | --- |
| H–N | 0.96 |
| Sr–N | 0.10 |
| Sr–S | 0.09 |
| Sr–H | 0.06 |
| Sr–Sr | 0.04 |

Its maxima above 0.6 that lie over 0.45 Å from every nucleus mark bonding pairs, lone pairs, or the closed outer shell of an anion or a cation. One this close to a heavy atom can lie inside its core. In a void with almost no density the function is unreliable. Those over 0.5 Å beyond the nearest atom's covalent radius aren't listed. This is the highest beside each site.

| Nearest site | ELF | Fractional position | Distance (Å) | Next nearest | Its distance (Å) |
| --- | --- | --- | --- | --- | --- |
| Sr3 | 0.90 | 0.500 0.500 0.806 | 0.78 | H1 | 2.03 |
| Sr4 | 0.90 | 0.500 0.500 0.139 | 0.79 | H2 | 2.03 |
| Sr6 | 0.90 | 0.500 0.528 0.479 | 0.67 | H3 | 2.23 |
| Sr5 | 0.89 | 0.000 0.972 0.403 | 0.69 | H3 | 2.28 |
| Sr1 | 0.89 | 0.500 0.583 0.931 | 0.70 | H2 | 2.27 |
| Sr2 | 0.89 | 0.500 0.583 0.264 | 0.70 | H1 | 2.27 |
| N2 | 0.88 | 0.333 0.000 0.132 | 0.73 | H2 | 1.48 |
| N1 | 0.88 | 0.333 0.000 0.799 | 0.73 | H1 | 1.48 |
| N3 | 0.88 | 0.167 0.556 0.542 | 0.71 | H3 | 1.43 |
| S3 | 0.87 | 0.833 0.556 0.736 | 0.85 | Sr3 | 2.16 |
| S2 | 0.87 | 0.833 0.556 0.069 | 0.85 | Sr4 | 2.16 |
| S1 | 0.87 | 0.667 0.000 0.597 | 0.84 | Sr6 | 2.17 |

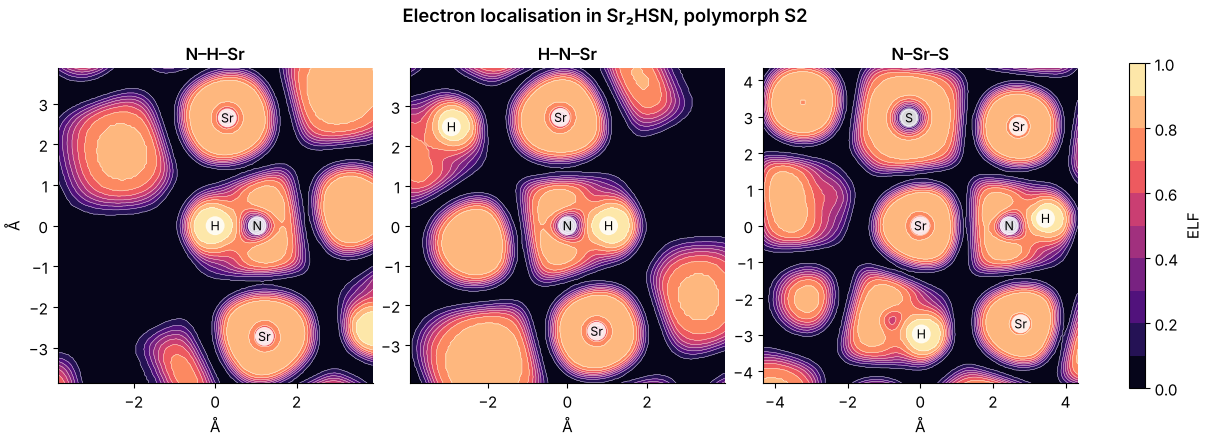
The electron localisation function of the valence electrons in planes through N–H–Sr, H–N–Sr and N–Sr–S. Atoms within 0.35 Å of a plane are labelled, and values inside their cores mean nothing. Any specks or ragged edges where the density is low are numerical noise.

VASP averages an electron's electrostatic energy in the smooth density over a small sphere round each nucleus. Between atoms of one element, a lower energy tends to bind the core electrons more tightly. It isn't a core level, which also feels exchange and correlation, and the true shape of the atom's own shells inside its sphere. So calculated core levels can split by more or less. These are VASP's values in eV, with the atoms in order of atomic number.

```
 average (electrostatic) potential at core
       1 -34.3513       2 -34.3538       3 -34.3544       4 -34.3544       5 -34.3538
       6 -34.3513       7-120.6361       8-120.6365       9-120.6376      10-120.6376
      11-120.6365      12-120.6361      13-139.2701      14-139.2687      15-139.2701
      16-139.2696      17-139.2687      18-139.2696      19 -61.0009      20 -61.0012
      21 -60.8604      22 -60.8613      23 -61.0018      24 -61.0018      25 -60.8617
      26 -60.8617      27 -61.0012      28 -61.0009      29 -60.8613      30 -60.8604
```

| Site | Energy at the core (eV) | Below the element's mean (eV) | Madelung potential of the Bader charges (V) | Of the nominal charges (V) |
| --- | --- | --- | --- | --- |
| Sr1 | -61.001 | +0.07 | -12.91 | -16.85 |
| Sr2 | -61.001 | +0.07 | -12.91 | -16.84 |
| Sr3 | -60.860 | -0.07 | -13.15 | -18.63 |
| Sr4 | -60.861 | -0.07 | -13.15 | -18.62 |
| Sr5 | -61.002 | +0.07 | -12.91 | -16.84 |
| Sr6 | -60.862 | -0.07 | -13.14 | -18.62 |
| H1 | -34.351 | 0.00 | -11.88 | -25.96 |
| H2 | -34.354 | 0.00 | -11.87 | -25.98 |
| H3 | -34.354 | 0.00 | -11.85 | -25.95 |
| S1 | -139.270 | 0.00 | +12.28 | +16.95 |
| S2 | -139.269 | 0.00 | +12.27 | +16.95 |
| S3 | -139.270 | 0.00 | +12.28 | +16.95 |
| N1 | -120.636 | 0.00 | +17.40 | +32.87 |
| N2 | -120.636 | 0.00 | +17.40 | +32.86 |
| N3 | -120.638 | 0.00 | +17.38 | +32.87 |

The Madelung potentials are Ewald sums over point charges at the other nuclei. A higher one binds electrons more tightly, but it leaves out the atom's own charge and the shapes of its neighbours, so it need not follow small shifts. Their energy, E = ½ Σ qV, is -8.99 eV per atom with the Bader charges and -22.94 with the nominal ones.

## Thermal expansion and heat capacity of polymorph S2

The phonons here are calculated in the learned interatomic potential that was used for the structure search.

A harmonic crystal doesn't expand. A real one does because its frequencies change with strain, so that straining it can lower the phonons' free energy at the cost of some elastic energy. Two routes are taken. The first expands to first order about the static structure, which gives every direction. The second finds the least of the free energy over several volumes, which also gives the bulk modulus against temperature, but it keeps the static shape of the cell at each volume. Neither includes the change of frequency that the phonons' own amplitudes bring.

### Polymorph S2

The structure (Pmn2_1, 30 atoms) was taken from DFT and relaxed again in the learned potential, since phonons need a structure at rest in the forces that are used. Its volume went from 19.246 to 19.080 Å³ per atom, a change of −0.9%, and the furthest that an atom moved within the cell was 0.049 Å. The conventional cell is then a = 4.002, b = 23.965 and c = 5.968 Å, with α = 90.0°, β = 90.0° and γ = 90.0°.

The force constants come from moving each of the 30 atoms of the primitive cell by ±0.02 Å along three axes, in a supercell of 420 atoms whose shortest repeat is 18.3 Å. On a mesh of 18×12×2 wave vectors, which avoids Γ, the frequencies reach 98.28 THz and average 13.54 THz. The lowest is 0.37 THz, so none is imaginary.

The mesh's modes are spread as follows, per atom of the crystal. Each mode is divided among the elements by their shares of its kinetic energy.

| Frequency (THz) | All | H | N | S | Sr |
| --- | --- | --- | --- | --- | --- |
| 0.00 to 3.28 | 0.5469 | 0.0028 | 0.0177 | 0.0450 | 0.4814 |
| 3.28 to 6.55 | 0.9522 | 0.0031 | 0.0258 | 0.2702 | 0.6530 |
| 6.55 to 9.83 | 0.6948 | 0.0179 | 0.3561 | 0.2738 | 0.0469 |
| 9.83 to 13.11 | 0.2062 | 0.0161 | 0.1648 | 0.0102 | 0.0151 |
| 16.38 to 19.66 | 0.4000 | 0.3732 | 0.0225 | 0.0008 | 0.0034 |
| 95.02 to 98.29 | 0.2000 | 0.1870 | 0.0130 | 0.0000 | 0.0000 |

#### Heat capacity and entropy

With x = hν/kT, a mode adds k·x²eˣ/(eˣ − 1)² to the heat capacity, k[x/(eˣ − 1) − ln(1 − e⁻ˣ)] to the entropy, and hν/2 + kT ln(1 − e⁻ˣ) to the free energy. These are averaged over the mesh, and given per atom. The mean square frequency is 719.45 THz², which corresponds to a Debye temperature of (h/k)·√(5⟨ν²⟩/3) = 1662 K.

| T (K) | Free energy (meV) | Energy (meV) | Entropy (k) | Cv (k) | Cv (J/(g K)) |
| --- | --- | --- | --- | --- | --- |
| 0 | 83.97 | 83.97 | 0.0000 | 0.0000 | 0.0000 |
| 30 | 83.93 | 84.11 | 0.0719 | 0.2145 | 0.0401 |
| 40 | 83.83 | 84.38 | 0.1589 | 0.4027 | 0.0753 |
| 50 | 83.64 | 84.81 | 0.2697 | 0.5974 | 0.1117 |
| 75 | 82.72 | 86.59 | 0.5984 | 1.0391 | 0.1943 |
| 100 | 81.05 | 89.21 | 0.9469 | 1.3842 | 0.2588 |
| 125 | 78.65 | 92.49 | 1.2851 | 1.6441 | 0.3074 |
| 150 | 75.53 | 96.25 | 1.6031 | 1.8423 | 0.3445 |
| 200 | 67.36 | 104.83 | 2.1742 | 2.1199 | 0.3964 |
| 250 | 56.91 | 114.38 | 2.6679 | 2.2994 | 0.4300 |
| 300 | 44.46 | 124.57 | 3.0985 | 2.4203 | 0.4526 |
| 350 | 30.28 | 135.19 | 3.4783 | 2.5042 | 0.4683 |
| 400 | 14.55 | 146.11 | 3.8168 | 2.5644 | 0.4795 |
| 450 | −2.56 | 157.26 | 4.1215 | 2.6088 | 0.4878 |
| 500 | −20.93 | 168.58 | 4.3982 | 2.6427 | 0.4942 |
| 600 | −60.98 | 191.57 | 4.8846 | 2.6913 | 0.5033 |
| 700 | −104.92 | 214.92 | 5.3022 | 2.7260 | 0.5097 |
| 800 | −152.22 | 238.54 | 5.6681 | 2.7535 | 0.5149 |
| 900 | −202.49 | 262.37 | 5.9938 | 2.7771 | 0.5193 |
| 1000 | −255.42 | 286.39 | 6.2875 | 2.7979 | 0.5232 |

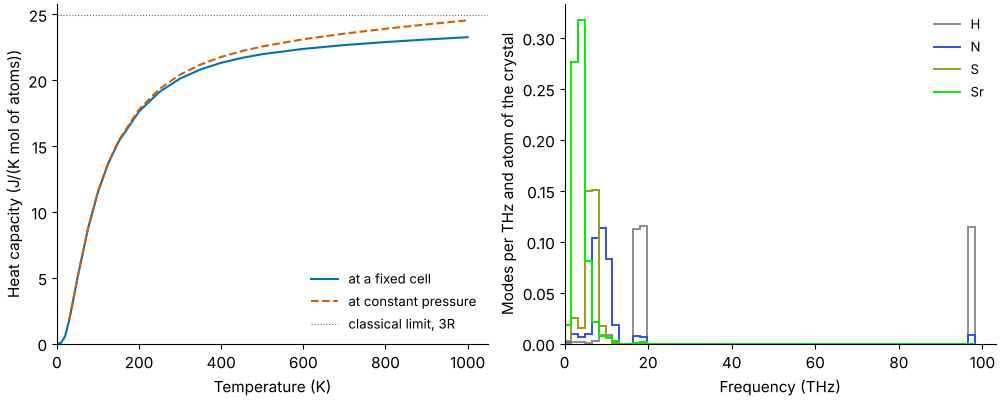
The lattice's heat capacity in S2 (left), and the density of the phonons from which it comes, divided among the elements by their shares of each mode's kinetic energy (right).

#### Stiffness

The cell was strained by ±0.6% in each of the six Voigt directions, with shears as engineering strains, and its atoms were relaxed each time. x, y and z are the Cartesian axes in which the conventional cell's unit vectors are a = (−1.000, 0.000, 0.000), b = (0.000, 1.000, 0.000), c = (0.000, 0.000, −1.000). Stresses are in GPa, and positive in tension.

| Strain | xx | yy | zz | yz | xz | xy | Energy (meV/atom) | Largest shift (Å) |
| --- | --- | --- | --- | --- | --- | --- | --- | --- |
| +xx | 0.681 | 0.225 | 0.173 | 0.000 | 0.000 | 0.000 | 0.246 | 0.008 |
| −xx | −0.703 | −0.237 | −0.177 | 0.000 | 0.000 | 0.000 | 0.251 | 0.008 |
| +yy | 0.225 | 0.648 | 0.151 | 0.000 | 0.000 | 0.000 | 0.233 | 0.012 |
| −yy | −0.237 | −0.661 | −0.156 | 0.000 | 0.000 | 0.000 | 0.237 | 0.012 |
| +zz | 0.171 | 0.152 | 0.581 | 0.000 | 0.000 | 0.000 | 0.210 | 0.014 |
| −zz | −0.179 | −0.155 | −0.612 | 0.000 | 0.000 | 0.000 | 0.217 | 0.014 |
| +yz | −0.001 | 0.002 | −0.002 | 0.173 | 0.000 | 0.000 | 0.063 | 0.007 |
| −yz | −0.001 | 0.002 | −0.002 | −0.173 | 0.000 | 0.000 | 0.063 | 0.007 |
| +xz | 0.001 | −0.002 | 0.000 | 0.000 | 0.131 | 0.000 | 0.048 | 0.016 |
| −xz | 0.001 | −0.002 | 0.000 | 0.000 | −0.131 | 0.000 | 0.048 | 0.016 |
| +xy | −0.006 | −0.005 | −0.002 | 0.000 | 0.000 | 0.305 | 0.110 | 0.004 |
| −xy | −0.006 | −0.005 | −0.002 | 0.000 | 0.000 | −0.305 | 0.110 | 0.004 |

Each column of the stiffness is the difference between two such stresses over 0.012. So C₁₁ = (0.681 − (−0.703))/0.012 = 115.3 GPa. Making the matrix symmetric and giving it the relaxed structure's symmetry changes no entry by more than 0.1 GPa.

| C (GPa) | xx | yy | zz | yz | xz | xy |
| --- | --- | --- | --- | --- | --- | --- |
| xx | 115.3 | 38.5 | 29.2 | 0.0 | 0.0 | 0.0 |
| yy | 38.5 | 109.1 | 25.6 | 0.0 | 0.0 | 0.0 |
| zz | 29.2 | 25.6 | 99.4 | 0.0 | 0.0 | 0.0 |
| yz | 0.0 | 0.0 | 0.0 | 28.8 | 0.0 | 0.0 |
| xz | 0.0 | 0.0 | 0.0 | 0.0 | 21.8 | 0.0 |
| xy | 0.0 | 0.0 | 0.0 | 0.0 | 0.0 | 50.8 |

Its least eigenvalue is 21.8 GPa, so it resists every strain. Its inverse is the compliance S, and one over the sum of S's upper left nine entries is the static bulk modulus under even pressure, 56.1 GPa.

#### Grüneisen parameters

The force constants were calculated again in each of the twelve strained cells. A mode with eigenvector e and angular frequency ω then has γᵢ = −⟨e|∂D/∂εᵢ|e⟩/(2ω²) = −∂ln ω/∂εᵢ, where D is the dynamical matrix, and its volume parameter is the mean of γ along x, y and z. The optical modes at Γ are these. Each tensor is given the relaxed structure's symmetry, since a supercell can have less. Modes within 0.005 THz share their mean. No separate long-range electric term is added to the phonons, so the splitting of longitudinal from transverse optical modes is missing at Γ and rough near it.

| Mode | THz | Mostly | γ xx | γ yy | γ zz | γ volume |
| --- | --- | --- | --- | --- | --- | --- |
| 4 | 1.12 | Sr 80% | 0.16 | −1.65 | 1.35 | −0.05 |
| 5 | 1.13 | Sr 79% | 0.16 | −1.65 | 1.35 | −0.05 |
| 6 | 1.44 | Sr 83% | 3.31 | 3.22 | 0.97 | 2.50 |
| 7 | 1.44 | Sr 83% | 3.31 | 3.22 | 0.97 | 2.50 |
| 8 | 2.02 | Sr 84% | 0.18 | −1.96 | 1.69 | −0.03 |
| 9 | 2.04 | Sr 81% | 0.64 | −0.15 | 1.02 | 0.51 |
| 10 | 2.12 | Sr 80% | 1.12 | 1.18 | 0.59 | 0.96 |
| 11 | 2.32 | Sr 83% | 1.04 | 1.05 | 0.32 | 0.80 |
| 12 | 2.54 | Sr 87% | −0.48 | 2.22 | −1.05 | 0.23 |
| 13 | 2.57 | Sr 94% | 2.87 | 3.26 | 0.50 | 2.21 |
| 14 | 2.57 | Sr 94% | 2.87 | 3.26 | 0.50 | 2.21 |
| 15 | 2.61 | Sr 85% | 0.50 | −0.90 | 1.12 | 0.24 |
| 16 | 2.68 | Sr 88% | 0.98 | 2.57 | −0.76 | 0.93 |
| 17 | 2.68 | Sr 88% | 0.98 | 2.57 | −0.76 | 0.93 |
| 18 | 2.90 | Sr 87% | 0.64 | −0.24 | 1.11 | 0.50 |
| 19 | 3.07 | Sr 99% | 2.97 | 3.30 | 0.01 | 2.09 |
| 20 | 3.17 | Sr 87% | 0.63 | −0.17 | 0.95 | 0.47 |
| 21 | 3.27 | Sr 86% | 0.30 | −0.15 | 1.19 | 0.45 |
| 22 | 3.39 | Sr 96% | 1.63 | 2.43 | 1.37 | 1.81 |
| 23 | 3.42 | Sr 95% | 0.73 | 2.28 | 0.84 | 1.28 |
| 24 | 3.43 | Sr 95% | 0.73 | 2.28 | 0.84 | 1.28 |
| 25 | 3.79 | Sr 92% | 1.15 | 0.35 | 0.08 | 0.53 |
| 26 | 3.93 | Sr 91% | 1.24 | 1.08 | 0.11 | 0.81 |
| 27 | 4.02 | Sr 89% | 1.12 | 1.37 | 0.37 | 0.95 |
| 28 | 4.07 | Sr 91% | 1.15 | 1.16 | 0.40 | 0.90 |
| 29 | 4.11 | Sr 89% | 1.37 | 1.57 | 0.34 | 1.09 |
| 30 | 4.41 | Sr 97% | 1.32 | 0.93 | 0.39 | 0.88 |
| 31 | 4.46 | Sr 98% | 1.42 | 0.92 | 0.26 | 0.87 |
| 32 | 4.52 | Sr 98% | 1.33 | 0.85 | 0.33 | 0.84 |
| 33 | 4.86 | Sr 97% | 1.57 | 2.05 | 0.29 | 1.30 |
| 34 | 5.08 | Sr 97% | 1.44 | 1.48 | 0.00 | 0.98 |
| 35 | 5.11 | Sr 97% | 1.44 | 1.49 | 0.01 | 0.98 |
| 36 | 5.17 | Sr 91% | 1.59 | 2.04 | −0.02 | 1.21 |
| 37 | 5.69 | S 84% | 1.97 | 3.26 | −0.38 | 1.62 |
| 38 | 5.70 | S 83% | 1.96 | 3.18 | −0.37 | 1.59 |
| 39 | 5.70 | S 83% | 1.96 | 3.18 | −0.37 | 1.59 |
| 40 | 5.90 | S 86% | 1.67 | 2.91 | 0.06 | 1.55 |
| 41 | 5.90 | S 86% | 1.67 | 2.91 | 0.06 | 1.55 |
| 42 | 5.91 | S 86% | 1.61 | 2.87 | 0.07 | 1.52 |
| 43 | 5.93 | S 66% | 1.88 | 1.47 | 2.52 | 1.96 |
| 44 | 6.08 | S 71% | 0.82 | 0.29 | 4.53 | 1.88 |
| 45 | 6.26 | S 73% | 0.12 | −0.23 | 5.88 | 1.92 |
| 46 | 6.30 | S 72% | 1.23 | 0.65 | 3.56 | 1.81 |
| 47 | 6.42 | S 73% | 0.94 | 0.65 | 4.40 | 1.99 |
| 48 | 6.46 | S 80% | 0.80 | 0.36 | 3.86 | 1.67 |
| 49 | 6.76 | S 79% | 0.57 | 0.21 | 4.68 | 1.82 |
| 50 | 6.89 | S 77% | 1.40 | 1.05 | 2.92 | 1.79 |
| 51 | 7.16 | S 78% | 1.84 | 1.56 | 1.57 | 1.66 |
| 52 | 7.22 | S 79% | 1.73 | 1.50 | 1.72 | 1.65 |
| 53 | 7.43 | N 93% | 3.40 | 3.51 | 1.39 | 2.76 |
| 54 | 7.44 | N 92% | 3.40 | 3.51 | 1.39 | 2.76 |
| 55 | 7.44 | N 92% | 3.40 | 3.51 | 1.39 | 2.76 |
| 56 | 7.52 | N 89% | 3.41 | 3.48 | 1.39 | 2.76 |
| 57 | 7.52 | N 90% | 3.41 | 3.48 | 1.39 | 2.76 |
| 58 | 7.53 | N 90% | 3.41 | 3.48 | 1.39 | 2.76 |
| 59 | 8.08 | S 50% | 2.09 | 1.39 | −0.36 | 1.04 |
| 60 | 8.09 | S 51% | 1.95 | 1.42 | −0.16 | 1.07 |
| 61 | 8.72 | N 75% | 1.61 | 0.90 | −0.92 | 0.53 |
| 62 | 8.91 | N 57% | 1.44 | 1.25 | −0.25 | 0.81 |
| 63 | 8.92 | N 58% | 1.40 | 1.09 | −0.70 | 0.60 |
| 64 | 9.54 | N 73% | 1.70 | 1.83 | 0.60 | 1.38 |
| 65 | 9.59 | N 72% | 1.98 | 1.53 | 0.48 | 1.33 |
| 66 | 9.80 | N 64% | 1.84 | 1.75 | 0.46 | 1.35 |
| 67 | 9.80 | N 64% | 1.84 | 1.75 | 0.46 | 1.35 |
| 68 | 10.71 | N 91% | 0.96 | 0.28 | −0.95 | 0.10 |
| 69 | 10.71 | N 90% | 0.89 | 0.24 | −0.93 | 0.06 |
| 70 | 10.73 | N 89% | 0.79 | 0.29 | −0.79 | 0.10 |
| 71 | 11.51 | N 79% | 1.74 | 1.33 | 0.82 | 1.29 |
| 72 | 11.51 | N 79% | 1.74 | 1.33 | 0.82 | 1.29 |
| 73 | 16.81 | H 96% | −0.33 | 3.11 | −0.25 | 0.84 |
| 74 | 16.83 | H 95% | −0.30 | 3.10 | −0.25 | 0.85 |
| 75 | 16.84 | H 96% | −0.23 | 3.07 | −0.19 | 0.88 |
| 76 | 17.43 | H 96% | −0.34 | 2.88 | −0.28 | 0.75 |
| 77 | 17.43 | H 96% | −0.34 | 2.88 | −0.28 | 0.75 |
| 78 | 17.43 | H 96% | −0.34 | 2.88 | −0.28 | 0.75 |
| 79 | 18.97 | H 90% | 1.09 | 0.68 | 2.26 | 1.34 |
| 80 | 19.05 | H 89% | 1.08 | 0.73 | 2.32 | 1.38 |
| 81 | 19.06 | H 89% | 1.08 | 0.70 | 2.21 | 1.33 |
| 82 | 19.36 | H 95% | 1.05 | 0.69 | 2.23 | 1.32 |
| 83 | 19.46 | H 92% | 1.15 | 0.64 | 1.96 | 1.25 |
| 84 | 19.48 | H 92% | 1.16 | 0.60 | 2.06 | 1.27 |
| 85 | 98.21 | H 93% | −0.03 | −0.04 | 0.24 | 0.06 |
| 86 | 98.21 | H 93% | −0.03 | −0.04 | 0.24 | 0.06 |
| 87 | 98.21 | H 93% | −0.03 | −0.04 | 0.24 | 0.06 |
| 88 | 98.23 | H 93% | −0.03 | −0.04 | 0.24 | 0.06 |
| 89 | 98.24 | H 93% | −0.03 | −0.04 | 0.24 | 0.06 |
| 90 | 98.24 | H 93% | −0.03 | −0.04 | 0.24 | 0.06 |

Over the whole mesh, with the branches numbered by frequency at each wave vector:

| Branch | Range (THz) | Mean γ | Its standard deviation | Heat capacity at 300 K (k) | Mostly |
| --- | --- | --- | --- | --- | --- |
| 1 | 0.37 to 2.59 | 0.40 | 0.48 | 0.992 | Sr 84% |
| 2 | 0.43 to 2.63 | 0.41 | 0.47 | 0.991 | Sr 84% |
| 3 | 0.69 to 2.67 | 0.59 | 0.55 | 0.991 | Sr 84% |
| 4 | 0.91 to 2.77 | 0.66 | 0.46 | 0.990 | Sr 86% |
| 5 | 1.11 to 2.81 | 0.75 | 0.43 | 0.989 | Sr 86% |
| 6 | 1.42 to 2.88 | 0.65 | 0.33 | 0.988 | Sr 87% |
| 7 | 1.72 to 2.97 | 1.00 | 0.48 | 0.987 | Sr 88% |
| 8 | 1.73 to 2.99 | 0.93 | 0.40 | 0.986 | Sr 87% |
| 9 | 1.92 to 3.04 | 0.92 | 0.38 | 0.985 | Sr 88% |
| 10 | 2.23 to 3.06 | 0.96 | 0.29 | 0.984 | Sr 89% |
| 11 | 2.35 to 3.11 | 1.10 | 0.30 | 0.984 | Sr 90% |
| 12 | 2.49 to 3.15 | 1.05 | 0.33 | 0.982 | Sr 90% |
| 13 | 2.56 to 3.46 | 1.04 | 0.30 | 0.981 | Sr 91% |
| 14 | 2.62 to 3.50 | 1.12 | 0.29 | 0.980 | Sr 92% |
| 15 | 2.72 to 3.55 | 1.26 | 0.22 | 0.979 | Sr 92% |
| 16 | 2.77 to 3.58 | 1.30 | 0.22 | 0.978 | Sr 93% |
| 17 | 2.78 to 3.67 | 1.27 | 0.21 | 0.977 | Sr 93% |
| 18 | 2.84 to 3.71 | 1.21 | 0.21 | 0.976 | Sr 93% |
| 19 | 3.04 to 3.83 | 1.29 | 0.25 | 0.975 | Sr 94% |
| 20 | 3.12 to 3.92 | 1.16 | 0.24 | 0.974 | Sr 93% |
| 21 | 3.18 to 3.92 | 1.20 | 0.24 | 0.973 | Sr 93% |
| 22 | 3.21 to 3.96 | 1.20 | 0.22 | 0.972 | Sr 94% |
| 23 | 3.34 to 3.99 | 1.23 | 0.20 | 0.971 | Sr 94% |
| 24 | 3.38 to 4.14 | 1.28 | 0.16 | 0.970 | Sr 95% |
| 25 | 3.54 to 4.41 | 1.25 | 0.23 | 0.967 | Sr 93% |
| 26 | 3.62 to 4.46 | 1.24 | 0.25 | 0.966 | Sr 93% |
| 27 | 3.76 to 4.48 | 1.29 | 0.20 | 0.964 | Sr 92% |
| 28 | 3.98 to 4.51 | 1.28 | 0.23 | 0.962 | Sr 92% |
| 29 | 4.16 to 4.67 | 1.20 | 0.26 | 0.960 | Sr 92% |
| 30 | 4.25 to 4.68 | 1.26 | 0.24 | 0.959 | Sr 93% |
| 31 | 4.29 to 5.09 | 1.21 | 0.26 | 0.956 | Sr 92% |
| 32 | 4.41 to 5.10 | 1.30 | 0.18 | 0.954 | Sr 92% |
| 33 | 4.52 to 5.36 | 1.23 | 0.19 | 0.951 | Sr 92% |
| 34 | 4.67 to 5.37 | 1.18 | 0.17 | 0.949 | Sr 93% |
| 35 | 4.76 to 5.52 | 1.18 | 0.13 | 0.946 | Sr 92% |
| 36 | 4.88 to 5.58 | 1.21 | 0.09 | 0.944 | Sr 93% |
| 37 | 5.72 to 5.98 | 1.77 | 0.10 | 0.930 | S 79% |
| 38 | 5.74 to 6.07 | 1.76 | 0.10 | 0.929 | S 81% |
| 39 | 5.74 to 6.14 | 1.74 | 0.10 | 0.928 | S 82% |
| 40 | 5.86 to 6.21 | 1.72 | 0.10 | 0.926 | S 82% |
| 41 | 5.89 to 6.24 | 1.67 | 0.10 | 0.925 | S 83% |
| 42 | 5.90 to 6.29 | 1.66 | 0.09 | 0.924 | S 83% |
| 43 | 5.93 to 6.73 | 1.71 | 0.08 | 0.917 | S 81% |
| 44 | 5.94 to 6.74 | 1.70 | 0.08 | 0.916 | S 81% |
| 45 | 6.12 to 6.76 | 1.68 | 0.09 | 0.915 | S 82% |
| 46 | 6.13 to 6.79 | 1.67 | 0.09 | 0.914 | S 82% |
| 47 | 6.35 to 6.81 | 1.67 | 0.10 | 0.912 | S 81% |
| 48 | 6.40 to 6.83 | 1.68 | 0.11 | 0.911 | S 80% |
| 49 | 6.67 to 7.06 | 1.65 | 0.15 | 0.906 | S 78% |
| 50 | 6.73 to 7.06 | 1.63 | 0.14 | 0.904 | S 78% |
| 51 | 6.88 to 7.11 | 1.62 | 0.16 | 0.902 | S 77% |
| 52 | 6.93 to 7.32 | 1.62 | 0.17 | 0.900 | S 74% |
| 53 | 7.02 to 7.48 | 1.66 | 0.33 | 0.898 | S 70% |
| 54 | 7.06 to 7.49 | 1.66 | 0.35 | 0.896 | S 71% |
| 55 | 7.46 to 8.21 | 1.92 | 0.47 | 0.878 | N 89% |
| 56 | 7.50 to 8.23 | 1.90 | 0.47 | 0.877 | N 88% |
| 57 | 7.52 to 8.49 | 1.87 | 0.47 | 0.876 | N 87% |
| 58 | 7.54 to 8.54 | 1.80 | 0.38 | 0.873 | N 86% |
| 59 | 7.55 to 8.58 | 1.69 | 0.34 | 0.871 | N 82% |
| 60 | 7.56 to 8.64 | 1.60 | 0.37 | 0.869 | N 79% |
| 61 | 8.70 to 9.23 | 1.32 | 0.27 | 0.844 | N 77% |
| 62 | 8.80 to 9.30 | 1.31 | 0.27 | 0.842 | N 76% |
| 63 | 8.98 to 9.38 | 1.30 | 0.25 | 0.839 | N 75% |
| 64 | 9.10 to 9.60 | 1.31 | 0.15 | 0.834 | N 76% |
| 65 | 9.14 to 10.06 | 1.27 | 0.16 | 0.830 | N 76% |
| 66 | 9.15 to 10.58 | 1.25 | 0.19 | 0.827 | N 77% |
| 67 | 9.74 to 12.04 | 0.63 | 0.29 | 0.788 | N 80% |
| 68 | 9.77 to 12.08 | 0.59 | 0.26 | 0.786 | N 82% |
| 69 | 9.79 to 12.12 | 0.50 | 0.24 | 0.784 | N 82% |
| 70 | 9.83 to 12.18 | 0.60 | 0.33 | 0.781 | N 82% |
| 71 | 9.86 to 12.25 | 0.71 | 0.31 | 0.777 | N 79% |
| 72 | 9.88 to 12.35 | 0.81 | 0.32 | 0.771 | N 77% |
| 73 | 16.82 to 17.95 | 0.82 | 0.03 | 0.544 | H 93% |
| 74 | 16.84 to 17.96 | 0.82 | 0.03 | 0.543 | H 93% |
| 75 | 16.85 to 17.97 | 0.83 | 0.03 | 0.542 | H 93% |
| 76 | 17.11 to 17.98 | 0.80 | 0.04 | 0.535 | H 93% |
| 77 | 17.12 to 17.99 | 0.81 | 0.04 | 0.534 | H 93% |
| 78 | 17.13 to 18.05 | 0.82 | 0.05 | 0.533 | H 93% |
| 79 | 18.60 to 19.09 | 1.32 | 0.05 | 0.494 | H 93% |
| 80 | 18.61 to 19.11 | 1.31 | 0.05 | 0.493 | H 93% |
| 81 | 18.62 to 19.13 | 1.31 | 0.05 | 0.491 | H 93% |
| 82 | 18.63 to 19.36 | 1.29 | 0.04 | 0.488 | H 95% |
| 83 | 18.64 to 19.43 | 1.29 | 0.04 | 0.487 | H 95% |
| 84 | 18.64 to 19.47 | 1.29 | 0.04 | 0.486 | H 95% |
| 85 | 98.20 to 98.27 | 0.06 | 0.00 | 0.000 | H 93% |
| 86 | 98.21 to 98.27 | 0.06 | 0.00 | 0.000 | H 93% |
| 87 | 98.21 to 98.28 | 0.06 | 0.00 | 0.000 | H 93% |
| 88 | 98.22 to 98.28 | 0.06 | 0.00 | 0.000 | H 93% |
| 89 | 98.22 to 98.28 | 0.06 | 0.00 | 0.000 | H 93% |
| 90 | 98.22 to 98.28 | 0.06 | 0.00 | 0.000 | H 93% |

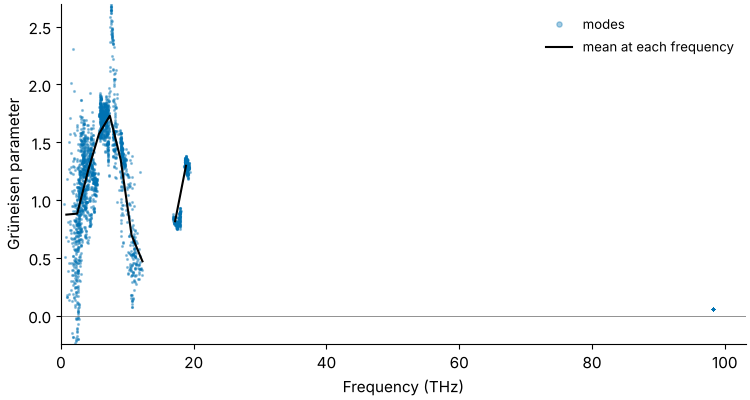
The volume Grüneisen parameters of 2,500 modes of S2 picked at random from the mesh, of which 3 lie outside the plot. A positive one softens as the crystal swells. Modes with a negative one hold 0.8% of the heat capacity at 300 K.

#### Expansion to first order

Warming at a fixed cell builds up a thermal pressure, positive in compression, whose slope with temperature is Σ c·γᵢ/V over the modes, where c is a mode's heat capacity. Letting the cell yield turns that into α = S·Σ c·γ/V. At 300 K, Cv = 2.4203 k per atom and V = 19.080 Å³ per atom, so Cv/V = 1.7513 MPa/K.

| Direction | γ, weighted by heat capacity | Thermal pressure's slope (MPa/K) | α (10⁻⁶/K) |
| --- | --- | --- | --- |
| xx | 1.412 | 2.474 | 14.15 |
| yy | 1.401 | 2.453 | 15.52 |
| zz | 0.938 | 1.643 | 8.38 |
| yz | 0.000 | 0.000 | 0.00 |
| xz | 0.000 | 0.000 | 0.00 |
| xy | 0.000 | 0.000 | 0.00 |

The first three add up to a volume coefficient of 38.1×10⁻⁶/K, and the shears are engineering strains. The tensor's principal values are 8.4, 14.1, 15.5×10⁻⁶/K. Zero-point motion alone swells the static cell by 0.82% in volume. The heat capacity at constant pressure adds T·V·α·C·α, which is 0.0360 k per atom at 300 K.

| T (K) | γ = αBV/Cv | α along a (10⁻⁶/K) | along b | along c | α volume | Volume over the static one (%) | Cp (J/(K mol of atoms)) |
| --- | --- | --- | --- | --- | --- | --- | --- |
| 30 | 0.902 | 1.15 | 0.65 | 0.70 | 2.50 | 0.826 | 1.783 |
| 40 | 0.977 | 2.25 | 1.49 | 1.34 | 5.08 | 0.830 | 3.349 |
| 50 | 1.041 | 3.41 | 2.52 | 2.09 | 8.02 | 0.836 | 4.969 |
| 75 | 1.145 | 6.23 | 5.19 | 3.92 | 15.34 | 0.866 | 8.651 |
| 100 | 1.192 | 8.55 | 7.50 | 5.23 | 21.28 | 0.912 | 11.540 |
| 125 | 1.212 | 10.26 | 9.34 | 6.09 | 25.70 | 0.971 | 13.726 |
| 150 | 1.220 | 11.47 | 10.82 | 6.69 | 28.98 | 1.039 | 15.404 |
| 200 | 1.222 | 12.93 | 13.01 | 7.48 | 33.42 | 1.196 | 17.780 |
| 250 | 1.221 | 13.70 | 14.49 | 8.01 | 36.21 | 1.371 | 19.344 |
| 300 | 1.219 | 14.15 | 15.52 | 8.38 | 38.05 | 1.557 | 20.423 |
| 350 | 1.217 | 14.42 | 16.25 | 8.65 | 39.32 | 1.750 | 21.194 |
| 400 | 1.216 | 14.60 | 16.77 | 8.86 | 40.22 | 1.949 | 21.767 |
| 450 | 1.215 | 14.72 | 17.15 | 9.01 | 40.88 | 2.152 | 22.209 |
| 500 | 1.214 | 14.81 | 17.44 | 9.12 | 41.38 | 2.358 | 22.562 |
| 600 | 1.212 | 14.93 | 17.84 | 9.29 | 42.06 | 2.775 | 23.108 |
| 700 | 1.208 | 14.99 | 18.09 | 9.41 | 42.49 | 3.198 | 23.535 |
| 800 | 1.205 | 15.04 | 18.25 | 9.49 | 42.78 | 3.625 | 23.902 |
| 900 | 1.200 | 15.06 | 18.36 | 9.56 | 42.99 | 4.054 | 24.235 |
| 1000 | 1.195 | 15.08 | 18.44 | 9.62 | 43.14 | 4.484 | 24.544 |

Under 30 K the mesh is too coarse for the few modes that count.

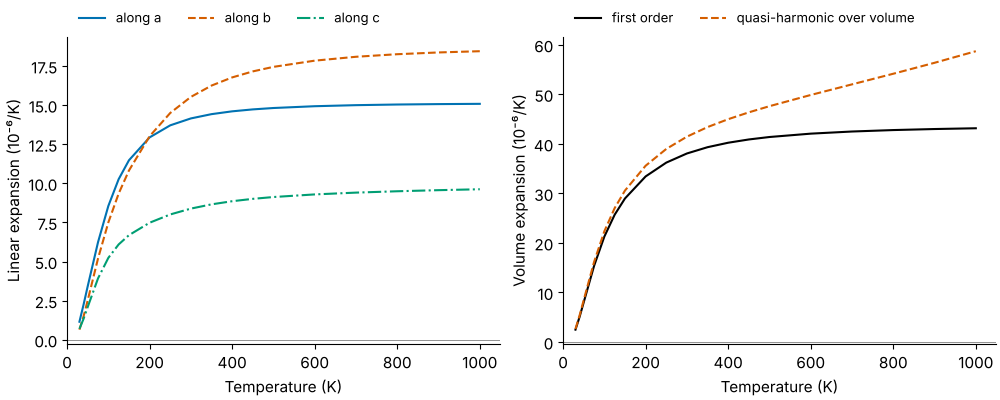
The coefficients of thermal expansion of S2, along the conventional cell's axes to first order (left) and of its volume (right). The quasi-harmonic curve ends where its least free energy leaves the volumes in the fit, or at 1,000 K.

#### The quasi-harmonic approximation over volume

At each of these volumes the cell's shape and the atoms were relaxed in the static potential, and the phonons were calculated again. Energies are in meV per atom, the static one being measured from the static minimum.

| Change (%) | Volume (Å³/atom) | Static energy | Static pressure (GPa) | Lowest mode (THz) | Mean (THz) | Phonons' free energy at 0 K | 300 K | 600 K | 900 K | In the fit |
| --- | --- | --- | --- | --- | --- | --- | --- | --- | --- | --- |
| −3.5 | 18.413 | 4.36 | 2.157 | 0.37 | 13.857 | 85.96 | 48.09 | −54.57 | −193.14 | yes |
| −2.0 | 18.699 | 1.38 | 1.183 | 0.37 | 13.716 | 85.08 | 46.52 | −57.34 | −197.18 | yes |
| −1.0 | 18.890 | 0.34 | 0.576 | 0.37 | 13.624 | 84.52 | 45.48 | −59.18 | −199.85 | yes |
| 0.0 | 19.080 | 0.00 | 0.000 | 0.37 | 13.536 | 83.97 | 44.46 | −60.98 | −202.49 | yes |
| 1.0 | 19.271 | 0.33 | −0.547 | 0.36 | 13.448 | 83.42 | 43.42 | −62.85 | −205.22 | yes |
| 2.0 | 19.462 | 1.29 | −1.062 | 0.36 | 13.362 | 82.89 | 42.35 | −64.78 | −208.04 | yes |
| 3.5 | 19.748 | 3.84 | −1.785 | 0.36 | 13.241 | 82.14 | 40.89 | −67.40 | −211.87 | yes |
| 5.0 | 20.034 | 7.63 | −2.458 | 0.35 | 13.120 | 81.39 | 39.38 | −70.12 | −215.86 | yes |
| 7.0 | 20.416 | 14.47 | −3.261 | 0.33 | 12.957 | 80.38 | 37.17 | −74.17 | −221.82 | yes |
| 9.5 | 20.893 | 25.52 | −4.143 | 0.32 | 12.776 | 79.26 | 34.64 | −78.84 | −228.70 | yes |

The static energy is fitted by a third-order Birch–Murnaghan curve, which gives the calculated pressures within 0.01 GPa, and the phonons' free energy by a parabola, which misses it at 300 K by at most 0.084 meV per atom. Their sum F is least at the equilibrium volume. There B = V·∂²F/∂V², α = (∂s/∂V)/B with s the entropy, and Cp = Cv + T·V·B·α².

| T (K) | Volume (Å³/atom) | B (GPa) | α volume (10⁻⁶/K) | The same to first order | Cp (J/(K mol of atoms)) |
| --- | --- | --- | --- | --- | --- |
| 0 | 19.2373 | 54.9 | 0.0 | 0.0 | 0.000 |
| 50 | 19.2398 | 54.8 | 8.5 | 8.0 | 5.052 |
| 75 | 19.2460 | 54.7 | 16.1 | 15.3 | 8.766 |
| 100 | 19.2553 | 54.4 | 22.4 | 21.3 | 11.662 |
| 125 | 19.2670 | 54.2 | 27.0 | 25.7 | 13.845 |
| 150 | 19.2807 | 53.9 | 30.6 | 29.0 | 15.519 |
| 200 | 19.3129 | 53.3 | 35.6 | 33.4 | 17.889 |
| 250 | 19.3489 | 52.7 | 39.0 | 36.2 | 19.450 |
| 300 | 19.3880 | 52.1 | 41.4 | 38.1 | 20.527 |
| 350 | 19.4295 | 51.4 | 43.4 | 39.3 | 21.301 |
| 400 | 19.4723 | 50.8 | 45.0 | 40.2 | 21.880 |
| 450 | 19.5169 | 50.1 | 46.4 | 40.9 | 22.331 |
| 500 | 19.5628 | 49.4 | 47.6 | 41.4 | 22.698 |
| 600 | 19.6583 | 48.1 | 49.9 | 42.1 | 23.284 |
| 700 | 19.7588 | 46.7 | 52.0 | 42.5 | 23.769 |
| 800 | 19.8642 | 45.3 | 54.1 | 42.8 | 24.214 |
| 900 | 19.9740 | 43.9 | 56.4 | 43.0 | 24.644 |
| 1000 | 20.0893 | 42.5 | 58.7 | 43.1 | 25.076 |

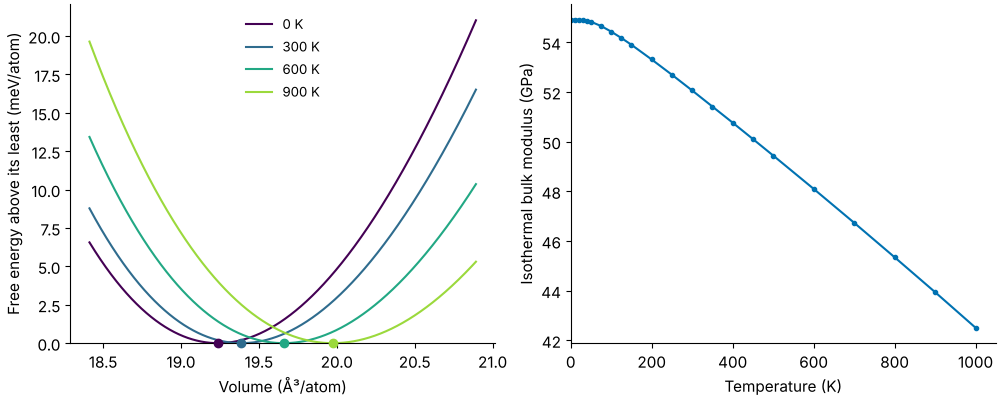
The fitted quasi-harmonic free energy of S2 against volume, each curve measured from its own lowest value, with a dot on each minimum that lies inside the range (left). The bulk modulus is the curvature at the minimum (right).

#### Error bars

The first-order calculation was repeated with a supercell of 240 atoms, a mesh of 12×8×2 and strains of ±1.0%. Its lowest mode is 0.41 THz. At 300 K the two runs give the following.

| Run | α along a (10⁻⁶/K) | along b | along c | α volume | γ = αBV/Cv | Static B (GPa) | Cp (J/(K mol of atoms)) | Entropy (J/(K mol of atoms)) |
| --- | --- | --- | --- | --- | --- | --- | --- | --- |
| Main | 14.15 | 15.52 | 8.38 | 38.05 | 1.22 | 56.10 | 20.42 | 25.76 |
| Repeated | 14.51 | 15.40 | 8.11 | 38.02 | 1.22 | 56.08 | 20.43 | 25.79 |

The fit over volume was repeated without an outer volume.

| Fit | B (GPa) | α volume (10⁻⁶/K) |
| --- | --- | --- |
| All volumes | 52.06 | 41.44 |
| Without the smallest | 52.01 | 41.31 |
| Without the largest | 52.05 | 41.46 |

The potential was tested against r²SCAN+rVV10 in a cell of 30 atoms of S2, at rest and with every atom moved at random by about 0.06 Å along each axis, one way and then the opposite way. The part of the forces that changes sign is harmonic, and the part that keeps its sign is anharmonic.

| Part | DFT's rms force (eV/Å) | The potential's over DFT's, by least squares | Rms miss |
| --- | --- | --- | --- |
| Harmonic | 0.4812 | 1.01 | 2% |
| Anharmonic | 0.0815 | 1.01 | 3% |

Scaling each set of constants to match DFT gives a further row. The expansion goes as the cubic constants over the square of the harmonic ones, γ as their plain ratio, B as the harmonic ones, and the entropy as −1.5R times their logarithm.

| Value | Source | Arithmetic | Change |
| --- | --- | --- | --- |
| Volume expansion, first order (10⁻⁶/K) | supercell, mesh and strain | 38.02 − 38.05 | −0.03 |
| Volume expansion, first order (10⁻⁶/K) | the two theories | 41.44 − 38.05 | 3.39 |
| Volume expansion, first order (10⁻⁶/K) | the overall force ratio to DFT | 38.05 × (1.01²/1.01 − 1) | 0.38 |
| Volume expansion, quasi-harmonic over volume (10⁻⁶/K) | the two theories | 38.05 − 41.44 | −3.39 |
| Volume expansion, quasi-harmonic over volume (10⁻⁶/K) | the fit's range | 41.31 − 41.44 | −0.13 |
| Volume expansion, quasi-harmonic over volume (10⁻⁶/K) | the overall force ratio to DFT | 41.44 × (1.01²/1.01 − 1) | 0.41 |
| Grüneisen parameter, αBV/Cv | supercell, mesh and strain | 1.22 − 1.22 | 0.00 |
| Grüneisen parameter, αBV/Cv | the two theories | 3.39 × 0.0320, which is BV/Cv in 10⁶ K | 0.11 |
| Grüneisen parameter, αBV/Cv | the overall force ratio to DFT | 1.22 × (1.01/1.01 − 1) | 0.00 |
| Cp (J/(K mol of atoms)) | supercell, mesh and strain | 20.43 − 20.42 | 0.01 |
| Cp (J/(K mol of atoms)) | the expansion's bar | 2 × 3.41/38.05 × 0.30, which is Cp − Cv | 0.05 |
| Vibrational entropy (J/(K mol of atoms)) | supercell, mesh and strain | 25.79 − 25.76 | 0.03 |
| Vibrational entropy (J/(K mol of atoms)) | the overall force ratio to DFT | 1.5R × ln 1.01 | 0.12 |
| Static bulk modulus (GPa) | supercell, mesh and strain | 56.08 − 56.10 | −0.02 |
| Static bulk modulus (GPa) | the overall force ratio to DFT | 56.10 × (1/1.01 − 1) | −0.56 |
| Bulk modulus, quasi-harmonic over volume (GPa) | the fit's range | 52.01 − 52.06 | −0.05 |
| Bulk modulus, quasi-harmonic over volume (GPa) | the overall force ratio to DFT | 52.06 × (1/1.01 − 1) | −0.52 |

A value's bar is the root of the sum of the squares of its changes, and at least one in the last place that is printed.

### The polymorph's values

| At 300 K | Value | Error bar | The bar covers |
| --- | --- | --- | --- |
| Volume expansion, first order (10⁻⁶/K) | 38.1 | ±3.4 | supercell, mesh and strain; the two theories; the overall force ratio to DFT |
| Volume expansion, quasi-harmonic over volume (10⁻⁶/K) | 41.4 | ±3.4 | the two theories; the fit's range; the overall force ratio to DFT |
| Grüneisen parameter, αBV/Cv | 1.22 | ±0.11 | supercell, mesh and strain; the two theories; the overall force ratio to DFT |
| Cp (J/(K mol of atoms)) | 20.42 | ±0.05 | supercell, mesh and strain; the expansion's bar |
| Vibrational entropy (J/(K mol of atoms)) | 25.76 | ±0.12 | supercell, mesh and strain; the overall force ratio to DFT |
| Static bulk modulus (GPa) | 56.1 | ±0.6 | supercell, mesh and strain; the overall force ratio to DFT |
| Bulk modulus, quasi-harmonic over volume (GPa) | 52.1 | ±0.5 | the fit's range; the overall force ratio to DFT |
| Cp (J/(g K)) | 0.459 | ±0.001 | supercell, mesh and strain; the expansion's bar |
| Debye temperature of the hot limit, from the mean square frequency (K) | 1662 | not calculated | nothing |

The linear expansion of S2 at 300 K, to first order and in 10⁻⁶/K, is:

| Run | Along a | Along b | Along c | Least principal value | Middle | Greatest |
| --- | --- | --- | --- | --- | --- | --- |
| Main | 14.1 | 15.5 | 8.4 | 8.4 | 14.1 | 15.5 |
| Repeated with other settings | 14.5 | 15.4 | 8.1 | 8.1 | 14.5 | 15.4 |

As a test, six supercells were drawn from the harmonic phonons' own distribution of displacements, with zero-point motion. This is the rms force that the harmonic constants miss in them, as a share of the whole, at the first of 100, 300 and 600 K where it passes 40%. A large share need not shift an element's mean frequency much.

| T (K) | All atoms of S2 | H | N | S | Sr |
| --- | --- | --- | --- | --- | --- |
| 100 | 52% | 53% | 53% | 14% | 25% |

No bar covers anharmonicity beyond the quasi-harmonic level or the functional's error. The test against DFT enters only as overall ratios of the forces in a fixed cell, and strains nothing, so the potential's error can be far over these bars, most of all in the bulk modulus. In S2 52% of the rms force at 100 K isn't harmonic, so its values at that temperature and above are rough. No separate long-range electric term is added to the phonons, so the splitting of longitudinal from transverse optical modes is missing at Γ and rough near it. Values above room temperature assume that the phase survives.

## Inelastic neutron scattering of polymorph S2

The phonons here are calculated in the learned interatomic potential that was used for the structure search.

A neutron that creates a phonon loses that phonon's energy, so the scattering at each momentum transfer Q maps the spectrum. For one mode of angular frequency ω and eigenvector e, the strength is |Σ b·exp(−Q·U·Q/2)·(Q·e)/√m|²·(n + 1)·ħ/(2ω). Σ runs over the primitive cell's N atoms, b is the natural element's coherent scattering length in pymatgen's table, U the atom's mean square displacement, m its mass and n the mode's occupation. The dynamical matrix is taken at Q with the atoms' positions in its phases, so e already holds the phase factor through which the atoms interfere. S(Q, E) is the sum of the strengths in an energy bin, averaged over the directions of Q, and divided by N and by the bin's width. Modes under 0.1 THz are left out.

### Polymorph S2

The phonons are the learned potential's, from a supercell of 420 atoms. In each of 40 shells of Q, 0.25 1/Å thick, 100 vectors were drawn at random. The table gives S(Q, E) in thousandths of fm² per meV and atom, averaged over ranges of Q in 1/Å. Empty rows are skipped. Below the optical modes the scattering comes from few of the vectors, and is the least sure. Warming fills the low modes, but its thermal factor also weakens every one-phonon line, so the warm spectrum can lie under the cold one at high energies.

| Energy (meV) | 20 K, Q 0 to 2 | 20 K, Q 2 to 4 | 20 K, Q 4 to 6 | 20 K, Q 6 to 8 | 20 K, Q 8 to 10 | 300 K, Q 2 to 10 |
| --- | --- | --- | --- | --- | --- | --- |
| 0.0 to 2.6 | 0.1 | 4.0 | 5.1 | 4.4 | 70.8 | 133.4 |
| 2.6 to 5.2 | 0.4 | 12.8 | 13.3 | 34.1 | 64.8 | 137.6 |
| 5.2 to 7.8 | 1.1 | 19.5 | 41.1 | 67.6 | 100.9 | 177.2 |
| 7.8 to 10.4 | 3.0 | 33.3 | 83.4 | 143.1 | 209.5 | 273.1 |
| 10.4 to 13.0 | 5.5 | 48.2 | 123.0 | 198.7 | 298.9 | 324.5 |
| 13.0 to 15.6 | 4.2 | 32.1 | 83.9 | 149.8 | 218.2 | 200.3 |
| 15.6 to 18.2 | 3.0 | 18.3 | 49.5 | 86.9 | 131.8 | 104.6 |
| 18.2 to 20.7 | 2.8 | 17.4 | 44.7 | 77.4 | 130.6 | 89.8 |
| 20.7 to 23.3 | 1.0 | 6.6 | 15.0 | 26.1 | 42.6 | 28.1 |
| 23.3 to 25.9 | 2.1 | 12.1 | 29.8 | 51.8 | 80.4 | 50.4 |
| 25.9 to 28.5 | 2.2 | 13.8 | 34.6 | 59.7 | 92.4 | 55.3 |
| 28.5 to 31.1 | 3.1 | 20.4 | 48.8 | 85.7 | 127.7 | 75.4 |
| 31.1 to 33.7 | 6.7 | 53.8 | 145.7 | 233.4 | 340.7 | 196.3 |
| 33.7 to 36.3 | 2.4 | 20.6 | 57.2 | 98.4 | 138.0 | 77.4 |
| 36.3 to 38.9 | 4.9 | 55.7 | 150.3 | 231.4 | 317.3 | 179.1 |
| 38.9 to 41.5 | 1.6 | 17.1 | 43.7 | 59.9 | 106.8 | 51.8 |
| 41.5 to 44.1 | 2.0 | 23.4 | 63.5 | 75.2 | 127.4 | 64.3 |
| 44.1 to 46.7 | 2.3 | 30.9 | 61.2 | 87.6 | 151.0 | 71.6 |
| 46.7 to 49.3 | 1.4 | 10.9 | 27.6 | 35.6 | 62.0 | 28.7 |
| 49.3 to 51.9 | 0.6 | 5.0 | 7.2 | 12.7 | 17.2 | 8.9 |
| 67.4 to 70.0 | 0.7 | 5.5 | 6.1 | 7.3 | 6.4 | 4.6 |
| 70.0 to 72.6 | 6.6 | 32.2 | 44.6 | 52.0 | 44.2 | 30.6 |
| 72.6 to 75.2 | 8.1 | 39.8 | 74.6 | 78.5 | 64.9 | 45.3 |
| 75.2 to 77.8 | 4.2 | 21.3 | 35.5 | 41.9 | 36.9 | 24.3 |
| 77.8 to 80.4 | 8.6 | 47.6 | 86.9 | 89.8 | 76.1 | 54.2 |
| 80.4 to 83.0 | 0.1 | 0.3 | 0.3 | 0.4 | 0.3 | 0.2 |
| 404.6 to 407.2 | 2.4 | 10.8 | 25.4 | 47.7 | 39.5 | 21.2 |

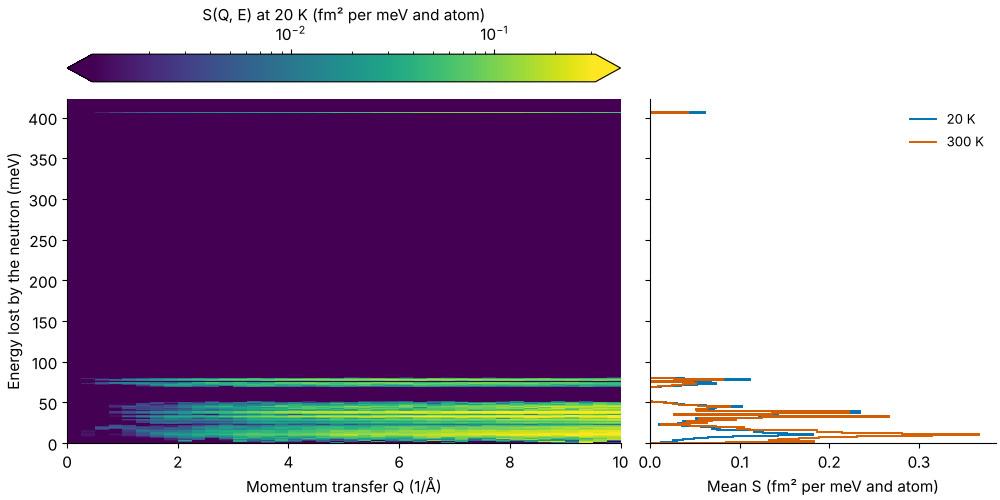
The coherent one-phonon scattering by a powder of S2 at 20 K (left, on a logarithmic scale), and its mean over Q from 2 to 10 1/Å at two temperatures (right). The speckle comes from sampling 100 vectors in each shell of Q.

These are the peaks of the mean spectrum at 20 K. A peak is a bin, 1.30 meV wide, that stands over three combined standard errors above the dip between it and any higher one. The search starts after the first bin that lies wholly above 0.1 THz, and at most the ten highest are listed.

| Energy (meV) | THz | S (fm² per meV and atom) | Standard error of S over ten batches of directions |
| --- | --- | --- | --- |
| 11.0 | 2.67 | 0.1818 | ±0.0033 |
| 18.8 | 4.55 | 0.0781 | ±0.0020 |
| 25.3 | 6.11 | 0.0554 | ±0.0010 |
| 29.2 | 7.05 | 0.0899 | ±0.0016 |
| 33.1 | 8.00 | 0.2655 | ±0.0051 |
| 38.3 | 9.25 | 0.2347 | ±0.0035 |
| 44.7 | 10.82 | 0.1023 | ±0.0034 |
| 73.3 | 17.72 | 0.0735 | ±0.0022 |
| 78.5 | 18.97 | 0.1120 | ±0.0016 |
| 406.5 | 98.29 | 0.0617 | ±0.0012 |

### Limits

As a test, six supercells were drawn from the harmonic phonons' own distribution of displacements, with zero-point motion. This is the rms force that the harmonic constants miss in them, as a share of the whole, at the first of 100, 300 and 600 K where it passes 40%. A large share need not shift an element's mean frequency much.

| T (K) | All atoms of S2 | H | N | S | Sr |
| --- | --- | --- | --- | --- | --- |
| 100 | 52% | 53% | 53% | 14% | 25% |

The bars cover the sampling alone. Incoherent scattering, absorption, scattering by several phonons and the modes' widths are left out, as is which Q and E an instrument can reach. In S2 52% of the rms force at 100 K isn't harmonic, so its values at that temperature and above are rough. No separate long-range electric term is added to the phonons, so the splitting of longitudinal from transverse optical modes is missing at Γ and rough near it. Ordinary hydrogen scatters mostly incoherently, so a measured spectrum would follow its own motion instead.

## Powder patterns and thermal motion of polymorph S2

DFT here is VASP in r²SCAN+rVV10.

The phonons here are calculated in the learned interatomic potential that was used for the structure search.

A powder pattern is how a laboratory would recognise the phase. The lines' places follow from the cell by Bragg's law, λ = 2d sin θ, and their strengths from the structure factor F = Σ f·exp(−2π² g·U·g)·exp(2πi g·r), summed over the atoms. Here g is the reciprocal vector of length 1/d, r an atom's place, U its tensor of mean square displacements, and f its scattering strength. For X-rays f starts at the atomic number and falls with sin θ/λ, and for neutrons it's a fixed length, which doesn't grow with the atomic number. Both come from standard tables for neutral, natural atoms. The wavelength is set to λ = 1.5406 Å (copper Kα₁) throughout.

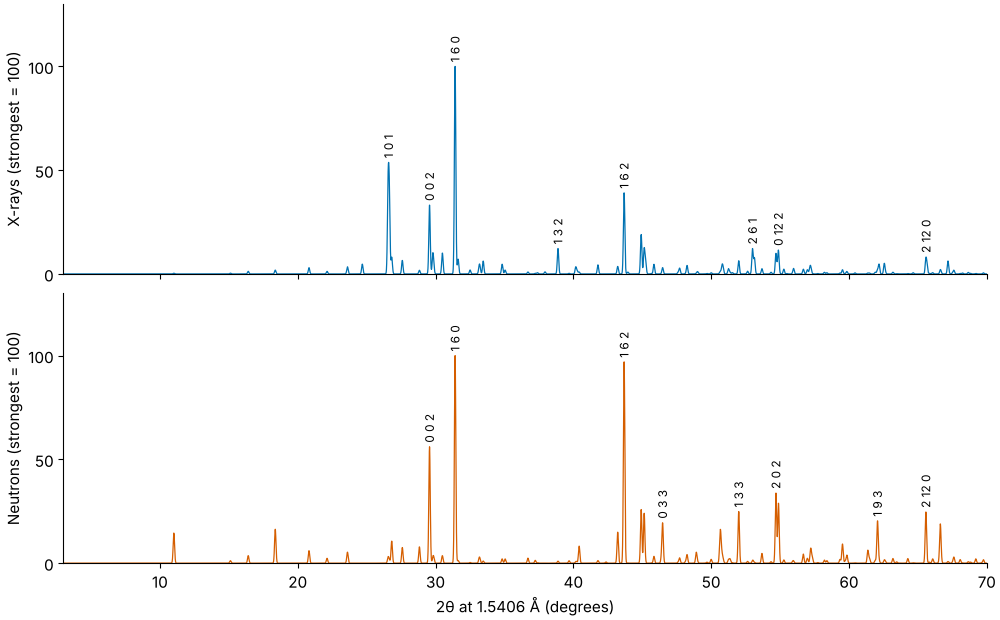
The calculated powder pattern of S2, for X-rays (top) and neutrons (bottom). Lines are given a full width of 0.12°, and some strong peaks are labelled, in the conventional cell of S2, by the reflection that adds the most at their top.

### Polymorph S2

DFT's static cell, in Pmn2_1, has a = 4.014, b = 23.927 and c = 6.012 Å, with α = 90.0°, β = 90.0° and γ = 90.0°. The thermal strain comes from the learned potential's phonons in twelve strained cells. To first order it is the elastic compliance times Σ E·γ/V, where E is a mode's energy with its zero-point part, γ its Grüneisen tensor and V the volume. At 300 K that gives 0.46%, 0.66% and 0.44% along a, b and c. The cell then has a = 4.032, b = 24.084 and c = 6.038 Å, with α = 90.0°, β = 90.0° and γ = 90.0°, which is 1.6% larger in volume. The fractional coordinates are left as DFT's.

#### Thermal motion

An atom of mass m has U = Σ E·e·e*/(m·ω²), averaged over the mesh's wave vectors and summed over the branches, where E is a mode's energy with its zero-point part and e the atom's part of its eigenvector. These come from the learned potential's harmonic phonons, on a mesh of 18×12×2. A finite mesh misses a little of the longest waves' motion. At 300 K the distinct sites have the following, in Å², with B = 8π²U for the mean.

| Element and Wyckoff letter | x | y | z | Least U | Middle | Greatest | Mean U | B |
| --- | --- | --- | --- | --- | --- | --- | --- | --- |
| H a | 0.0000 | 0.7714 | 0.6903 | 0.0142 | 0.0406 | 0.0450 | 0.0333 | 2.63 |
| H a | 0.5000 | 0.8952 | 0.1906 | 0.0141 | 0.0406 | 0.0449 | 0.0332 | 2.62 |
| H a | 0.0000 | 0.4381 | 0.3609 | 0.0141 | 0.0406 | 0.0450 | 0.0332 | 2.62 |
| N a | 0.0000 | 0.7890 | 0.5329 | 0.0096 | 0.0096 | 0.0112 | 0.0102 | 0.80 |
| N a | 0.5000 | 0.8777 | 0.0331 | 0.0096 | 0.0096 | 0.0113 | 0.0102 | 0.80 |
| N a | 0.0000 | 0.4557 | 0.5184 | 0.0096 | 0.0097 | 0.0112 | 0.0102 | 0.80 |
| S a | 0.0000 | 0.6175 | 0.5263 | 0.0077 | 0.0086 | 0.0095 | 0.0086 | 0.68 |
| S a | 0.0000 | 0.9508 | 0.5253 | 0.0077 | 0.0085 | 0.0095 | 0.0086 | 0.68 |
| S a | 0.5000 | 0.7158 | 0.0246 | 0.0077 | 0.0086 | 0.0095 | 0.0086 | 0.68 |
| Sr a | 0.0000 | 0.9563 | 0.0283 | 0.0073 | 0.0087 | 0.0088 | 0.0083 | 0.65 |
| Sr a | 0.5000 | 0.7103 | 0.5274 | 0.0074 | 0.0086 | 0.0089 | 0.0083 | 0.65 |
| Sr a | 0.0000 | 0.8044 | 0.1303 | 0.0072 | 0.0073 | 0.0100 | 0.0082 | 0.65 |
| Sr a | 0.5000 | 0.8622 | 0.6305 | 0.0072 | 0.0073 | 0.0100 | 0.0082 | 0.64 |
| Sr a | 0.0000 | 0.6230 | 0.0235 | 0.0074 | 0.0086 | 0.0089 | 0.0083 | 0.65 |
| Sr a | 0.0000 | 0.4711 | 0.9210 | 0.0072 | 0.0073 | 0.0100 | 0.0082 | 0.65 |

| T (K) | Mean U of H | Mean U of N | Mean U of S | Mean U of Sr |
| --- | --- | --- | --- | --- |
| 0 | 0.0232 | 0.0044 | 0.0028 | 0.0017 |
| 100 | 0.0247 | 0.0053 | 0.0038 | 0.0031 |
| 200 | 0.0282 | 0.0075 | 0.0061 | 0.0056 |
| 300 | 0.0332 | 0.0102 | 0.0086 | 0.0082 |
| 400 | 0.0393 | 0.0130 | 0.0112 | 0.0109 |
| 600 | 0.0530 | 0.0190 | 0.0166 | 0.0162 |
| 900 | 0.0750 | 0.0281 | 0.0247 | 0.0243 |

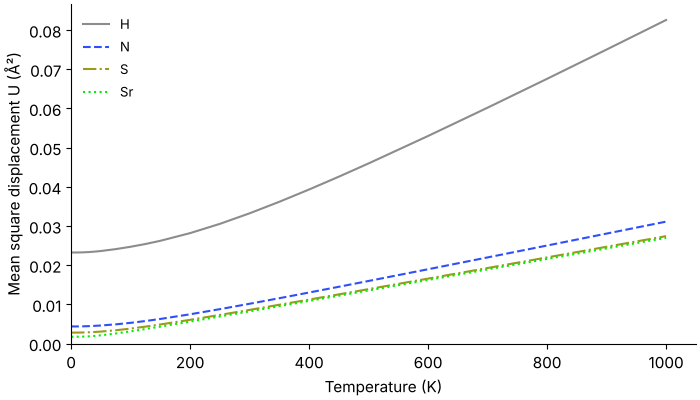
The harmonic mean square displacement along one direction in S2, averaged over directions and over each element's atoms. What remains at 0 K is zero-point motion.

#### The strongest X-ray line, worked through

For 1 6 0, d = 2.8448 Å, so 2θ = 31.42° and sin θ/λ = 0.1758 per Å. Each element's sum is over its atoms in the calculated cell of 30, and holds their phases and thermal factors.

| Element | f (electrons) | Sum, real part | Imaginary part |
| --- | --- | --- | --- |
| H | 0.64 | 0.000 | −3.919 |
| N | 4.96 | 0.000 | −5.830 |
| S | 11.79 | 0.000 | −5.645 |
| Sr | 31.04 | 0.000 | −11.084 |

Adding f times each sum gives |F| = 442.0 electrons. The line's strength is |F|² times the number of equivalent reflections, 4, times the Lorentz and polarisation factor (1 + cos²2θ)/(sin²θ·cos θ) = 24.5. Neutrons have the same form without the factor 1 + cos²2θ.

#### Lines

From 2θ = 3.1° to 70°, 97 distinct reflections reach 1% of the strongest for X-rays or for neutrons. Reflections that overlap are listed apart.

| h k l | d (Å) | 2θ (°) | Equivalents | X-ray F (electrons) | X-ray strength (strongest = 100) | Neutron F (fm) | Neutron strength (strongest = 100) |
| --- | --- | --- | --- | --- | --- | --- | --- |
| 0 3 0 | 8.0280 | 11.01 | 2 | 12.3 | 0.3 | 26.0 | 14.5 |
| 0 1 1 | 5.8569 | 15.11 | 4 | 12.6 | 0.4 | 7.2 | 1.2 |
| 0 2 1 | 5.3976 | 16.41 | 4 | 25.2 | 1.3 | 13.6 | 3.6 |
| 0 3 1 | 4.8256 | 18.37 | 4 | 34.2 | 1.8 | 32.3 | 16.3 |
| 0 4 1 | 4.2635 | 20.82 | 4 | 49.8 | 3.0 | 22.1 | 6.0 |
| 0 6 0 | 4.0140 | 22.13 | 2 | 48.0 | 1.2 | 20.7 | 2.3 |
| 0 5 1 | 3.7655 | 23.61 | 4 | 60.6 | 3.5 | 23.5 | 5.3 |
| 1 3 0 | 3.6034 | 24.69 | 4 | 74.4 | 4.7 | 0.6 | 0.0 |
| 1 0 1 | 3.3534 | 26.56 | 4 | 235.6 | 40.7 | 19.1 | 2.8 |
| 0 6 1 | 3.3428 | 26.65 | 4 | 221.3 | 35.7 | 13.4 | 1.4 |
| 1 1 1 | 3.3214 | 26.82 | 8 | 74.7 | 8.0 | 26.5 | 10.6 |
| 1 2 1 | 3.2305 | 27.59 | 8 | 69.4 | 6.5 | 22.9 | 7.5 |
| 1 3 1 | 3.0943 | 28.83 | 8 | 38.0 | 1.8 | 24.5 | 7.9 |
| 0 0 2 | 3.0191 | 29.56 | 2 | 337.2 | 33.2 | 133.8 | 56.1 |
| 0 1 2 | 2.9956 | 29.80 | 4 | 123.6 | 8.8 | 18.3 | 2.1 |
| 0 7 1 | 2.9893 | 29.87 | 4 | 71.9 | 3.0 | 19.8 | 2.4 |
| 1 4 1 | 2.9297 | 30.49 | 8 | 54.0 | 3.2 | 11.7 | 1.6 |
| 0 2 2 | 2.9284 | 30.50 | 4 | 113.1 | 7.0 | 18.6 | 2.0 |
| 1 6 0 | 2.8448 | 31.42 | 4 | 442.0 | 100.0 | 133.8 | 100.0 |
| 0 3 2 | 2.8258 | 31.64 | 4 | 118.9 | 7.1 | 15.1 | 1.3 |
| 1 5 1 | 2.7521 | 32.51 | 8 | 44.7 | 1.9 | 5.6 | 0.3 |
| 0 4 2 | 2.6988 | 33.17 | 4 | 84.6 | 3.3 | 20.7 | 2.2 |
| 0 8 1 | 2.6942 | 33.23 | 4 | 72.2 | 2.4 | 15.9 | 1.3 |
| 0 9 0 | 2.6760 | 33.46 | 2 | 166.7 | 6.2 | 20.2 | 1.0 |
| 1 6 1 | 2.5735 | 34.83 | 8 | 75.7 | 4.7 | 14.9 | 2.0 |
| 0 5 2 | 2.5581 | 35.05 | 4 | 68.0 | 1.9 | 21.1 | 2.0 |
| 0 9 1 | 2.4465 | 36.70 | 4 | 50.9 | 0.9 | 24.0 | 2.4 |
| 0 6 2 | 2.4128 | 37.24 | 4 | 28.2 | 0.3 | 18.2 | 1.4 |
| 1 2 2 | 2.3695 | 37.94 | 8 | 38.6 | 1.0 | 2.1 | 0.0 |
| 1 3 2 | 2.3142 | 38.89 | 8 | 138.1 | 12.2 | 11.3 | 1.0 |
| 0 7 2 | 2.2693 | 39.69 | 4 | 31.6 | 0.3 | 17.9 | 1.2 |
| 1 4 2 | 2.2428 | 40.17 | 8 | 74.1 | 3.3 | 8.4 | 0.5 |
| 0 10 1 | 2.2370 | 40.28 | 4 | 65.9 | 1.3 | 7.6 | 0.2 |
| 1 9 0 | 2.2297 | 40.42 | 4 | 55.3 | 0.9 | 48.2 | 8.2 |
| 1 5 2 | 2.1601 | 41.78 | 8 | 89.4 | 4.4 | 13.7 | 1.2 |
| 1 9 1 | 2.0917 | 43.22 | 8 | 84.5 | 3.6 | 48.9 | 14.9 |
| 1 6 2 | 2.0705 | 43.68 | 8 | 280.9 | 39.1 | 125.7 | 97.0 |
| 2 0 0 | 2.0162 | 44.92 | 2 | 404.2 | 19.0 | 132.9 | 25.8 |
| 0 12 0 | 2.0070 | 45.14 | 2 | 321.4 | 11.9 | 128.7 | 24.0 |
| 0 9 2 | 2.0026 | 45.24 | 4 | 159.6 | 5.8 | 6.6 | 0.1 |
| 1 7 2 | 1.9776 | 45.85 | 8 | 102.4 | 4.7 | 24.1 | 3.3 |
| 2 3 0 | 1.9555 | 46.40 | 4 | 10.2 | 0.0 | 26.3 | 1.9 |
| 0 3 3 | 1.9523 | 46.48 | 4 | 118.8 | 3.0 | 82.5 | 18.8 |
| 0 12 1 | 1.9046 | 47.71 | 4 | 116.3 | 2.7 | 30.1 | 2.4 |
| 1 8 2 | 1.8846 | 48.25 | 8 | 100.7 | 4.0 | 28.1 | 4.1 |
| 2 3 1 | 1.8604 | 48.92 | 8 | 26.5 | 0.3 | 31.9 | 5.2 |
| 0 5 3 | 1.8571 | 49.01 | 4 | 75.9 | 1.1 | 15.7 | 0.6 |
| 2 4 1 | 1.8227 | 50.00 | 8 | 39.7 | 0.6 | 19.4 | 1.8 |
| 1 0 3 | 1.8008 | 50.65 | 4 | 52.7 | 0.5 | 64.5 | 9.9 |
| 0 6 3 | 1.7992 | 50.70 | 4 | 52.4 | 0.5 | 56.3 | 7.5 |
| 1 12 0 | 1.7968 | 50.77 | 4 | 68.3 | 0.8 | 25.2 | 1.5 |
| 1 1 3 | 1.7958 | 50.80 | 8 | 93.4 | 3.1 | 20.7 | 2.0 |
| 1 9 2 | 1.7936 | 50.87 | 8 | 80.1 | 2.3 | 17.6 | 1.5 |
| 1 2 3 | 1.7810 | 51.25 | 8 | 84.8 | 2.5 | 18.9 | 1.7 |
| 2 5 1 | 1.7775 | 51.36 | 8 | 48.4 | 0.8 | 20.8 | 2.0 |
| 1 3 3 | 1.7572 | 52.00 | 8 | 138.1 | 6.4 | 73.8 | 24.8 |
| 0 7 3 | 1.7373 | 52.64 | 4 | 89.9 | 1.3 | 19.6 | 0.9 |
| 2 6 1 | 1.7265 | 53.00 | 8 | 186.4 | 11.1 | 11.9 | 0.6 |
| 1 4 3 | 1.7253 | 53.03 | 8 | 62.8 | 1.3 | 14.4 | 0.9 |
| 1 12 1 | 1.7221 | 53.14 | 8 | 154.1 | 7.5 | 8.6 | 0.3 |
| 1 10 2 | 1.7060 | 53.68 | 8 | 90.4 | 2.5 | 32.9 | 4.7 |
| 2 0 2 | 1.6767 | 54.70 | 4 | 256.8 | 9.8 | 126.5 | 33.7 |
| 0 8 3 | 1.6732 | 54.82 | 4 | 88.2 | 1.2 | 19.9 | 0.8 |
| 2 1 2 | 1.6727 | 54.84 | 8 | 97.3 | 2.8 | 19.5 | 1.6 |
| 2 7 1 | 1.6716 | 54.88 | 8 | 57.8 | 1.0 | 18.4 | 1.4 |
| 0 12 2 | 1.6714 | 54.89 | 4 | 229.7 | 7.8 | 111.3 | 25.9 |
| 2 2 2 | 1.6607 | 55.27 | 8 | 89.3 | 2.3 | 19.3 | 1.5 |
| 2 3 2 | 1.6413 | 55.98 | 8 | 94.8 | 2.5 | 14.3 | 0.8 |
| 1 11 2 | 1.6226 | 56.68 | 8 | 82.6 | 1.9 | 32.6 | 4.2 |
| 2 4 2 | 1.6152 | 56.97 | 8 | 67.9 | 1.2 | 20.0 | 1.6 |
| 2 9 0 | 1.6103 | 57.16 | 4 | 134.7 | 2.4 | 16.6 | 0.5 |
| 0 9 3 | 1.6085 | 57.23 | 4 | 144.6 | 2.8 | 59.1 | 6.8 |
| 0 15 0 | 1.6056 | 57.34 | 2 | 54.1 | 0.2 | 54.1 | 2.9 |
| 2 5 2 | 1.5835 | 58.22 | 8 | 55.2 | 0.8 | 19.6 | 1.5 |
| 0 13 2 | 1.5790 | 58.40 | 4 | 67.6 | 0.6 | 25.2 | 1.2 |
| 2 9 1 | 1.5559 | 59.35 | 8 | 42.8 | 0.5 | 22.1 | 1.8 |
| 0 15 1 | 1.5517 | 59.53 | 4 | 128.4 | 2.0 | 70.7 | 9.2 |
| 1 12 2 | 1.5440 | 59.85 | 8 | 42.4 | 0.4 | 29.1 | 3.1 |
| 0 0 4 | 1.5095 | 61.37 | 2 | 84.8 | 0.4 | 83.2 | 6.1 |
| 0 1 4 | 1.5066 | 61.50 | 4 | 48.7 | 0.3 | 29.7 | 1.5 |
| 0 2 4 | 1.4978 | 61.90 | 4 | 41.3 | 0.2 | 24.5 | 1.0 |
| 0 14 2 | 1.4947 | 62.04 | 4 | 73.2 | 0.6 | 29.9 | 1.5 |
| 1 9 3 | 1.4940 | 62.07 | 8 | 76.6 | 1.3 | 74.0 | 18.9 |
| 1 15 0 | 1.4917 | 62.18 | 4 | 203.5 | 4.6 | 26.9 | 1.2 |
| 0 3 4 | 1.4835 | 62.56 | 4 | 212.9 | 5.0 | 29.2 | 1.5 |
| 1 13 2 | 1.4703 | 63.19 | 8 | 61.8 | 0.8 | 25.7 | 2.2 |
| 1 15 1 | 1.4482 | 64.27 | 8 | 31.1 | 0.2 | 25.8 | 2.2 |
| 2 12 0 | 1.4224 | 65.58 | 4 | 261.6 | 6.8 | 123.4 | 24.3 |
| 2 9 2 | 1.4208 | 65.66 | 8 | 132.7 | 3.5 | 4.6 | 0.1 |
| 0 6 4 | 1.4129 | 66.07 | 4 | 77.8 | 0.6 | 35.5 | 2.0 |
| 2 3 3 | 1.4025 | 66.63 | 8 | 97.9 | 1.8 | 76.1 | 18.1 |
| 1 14 2 | 1.4015 | 66.68 | 8 | 49.7 | 0.5 | 19.6 | 1.2 |
| 1 3 4 | 1.3923 | 67.18 | 8 | 181.0 | 6.2 | 15.6 | 0.8 |
| 2 12 1 | 1.3845 | 67.61 | 8 | 95.8 | 1.7 | 30.5 | 2.9 |
| 1 4 4 | 1.3763 | 68.07 | 8 | 27.8 | 0.1 | 23.6 | 1.7 |
| 1 5 4 | 1.3565 | 69.20 | 8 | 37.6 | 0.3 | 26.4 | 2.1 |
| 0 16 2 | 1.3471 | 69.75 | 4 | 78.2 | 0.5 | 33.6 | 1.7 |

### Limits

As a test, six supercells were drawn from the harmonic phonons' own distribution of displacements, with zero-point motion. This is the rms force that the harmonic constants miss in them, as a share of the whole, at the first of 100, 300 and 600 K where it passes 40%. A large share need not shift an element's mean frequency much.

| T (K) | All atoms of S2 | H | N | S | Sr |
| --- | --- | --- | --- | --- | --- |
| 100 | 52% | 53% | 53% | 14% | 25% |

Texture, absorption, anomalous scattering and diffuse scattering are left out. In S2 52% of the rms force at 100 K isn't harmonic, so its values at that temperature and above are rough. No separate long-range electric term is added to the phonons, so the splitting of longitudinal from transverse optical modes is missing at Γ and rough near it. Ordinary hydrogen gives neutrons a large incoherent background, and the deuteride's strengths would differ.

## Local structure and the atoms' vibrations of polymorph S2

The phonons here are calculated in the learned interatomic potential that was used for the structure search.

Total scattering and X-ray absorption fine structure see distances between atoms, blurred by vibration. Neighbours tend to move together, so the blur is less than their separate motions would give. For two atoms joined by the unit vector d, the mean square relative displacement is σ² = d·U₁·d + d·U₂·d − 2⟨(d·u₁)(d·u₂)⟩, where U is an atom's own mean square displacement and the last term is summed over all the phonons with their phases.

### Polymorph S2

The phonons are the learned potential's, from a supercell of 420 atoms and a mesh of 18×12×2 wave vectors. Distances are those of its static structure, with no thermal expansion.

#### Near contacts

Each row is a set of contacts that symmetry makes equal, in the first shell of its two elements. Two elements are listed if their shortest distance is within 1.25 times the larger of their nearest-neighbour distances. A shell ends at the widest gap in their distances that begins within 1.35 times the shortest. σ² is in Å². The last column is the share of the two atoms' separate motion at 300 K that their moving together removes.

| Pair | Length (Å) | In the primitive cell | σ² at 20 K | σ² at 100 K | σ² at 200 K | σ² at 300 K | σ² at 450 K | σ² at 600 K | Correlation |
| --- | --- | --- | --- | --- | --- | --- | --- | --- | --- |
| H–N | 1.034 | 2 | 0.0055 | 0.0055 | 0.0055 | 0.0055 | 0.0055 | 0.0055 | 78% |
| H–N | 1.034 | 2 | 0.0055 | 0.0055 | 0.0055 | 0.0055 | 0.0055 | 0.0055 | 78% |
| H–N | 1.034 | 2 | 0.0055 | 0.0055 | 0.0055 | 0.0055 | 0.0055 | 0.0055 | 78% |
| H–S | 3.144 | 4 | 0.0217 | 0.0238 | 0.0293 | 0.0363 | 0.0484 | 0.0612 | 3% |
| H–S | 3.144 | 4 | 0.0217 | 0.0237 | 0.0291 | 0.0361 | 0.0480 | 0.0607 | 3% |
| H–S | 3.144 | 4 | 0.0217 | 0.0238 | 0.0292 | 0.0363 | 0.0483 | 0.0611 | 3% |
| Sr–H | 2.654 | 4 | 0.0299 | 0.0304 | 0.0327 | 0.0371 | 0.0462 | 0.0569 | 27% |
| Sr–H | 2.654 | 4 | 0.0299 | 0.0304 | 0.0327 | 0.0371 | 0.0463 | 0.0569 | 27% |
| Sr–H | 2.654 | 4 | 0.0299 | 0.0304 | 0.0327 | 0.0371 | 0.0462 | 0.0568 | 27% |
| Sr–H | 2.708 | 2 | 0.0171 | 0.0183 | 0.0208 | 0.0243 | 0.0307 | 0.0377 | 23% |
| Sr–H | 2.708 | 2 | 0.0171 | 0.0183 | 0.0208 | 0.0243 | 0.0307 | 0.0377 | 23% |
| Sr–H | 2.709 | 2 | 0.0171 | 0.0183 | 0.0208 | 0.0243 | 0.0307 | 0.0377 | 23% |
| Sr–H | 2.998 | 4 | 0.0281 | 0.0298 | 0.0342 | 0.0407 | 0.0526 | 0.0659 | 15% |
| Sr–H | 2.998 | 4 | 0.0281 | 0.0298 | 0.0342 | 0.0407 | 0.0526 | 0.0658 | 15% |
| Sr–H | 2.998 | 4 | 0.0281 | 0.0298 | 0.0342 | 0.0407 | 0.0526 | 0.0658 | 15% |
| Sr–H | 3.455 | 2 | 0.0091 | 0.0093 | 0.0102 | 0.0115 | 0.0139 | 0.0164 | 50% |
| Sr–H | 3.455 | 2 | 0.0091 | 0.0093 | 0.0102 | 0.0115 | 0.0139 | 0.0164 | 50% |
| Sr–H | 3.455 | 2 | 0.0091 | 0.0093 | 0.0102 | 0.0115 | 0.0139 | 0.0164 | 50% |
| Sr–N | 2.454 | 2 | 0.0042 | 0.0044 | 0.0055 | 0.0071 | 0.0098 | 0.0126 | 65% |
| Sr–N | 2.454 | 2 | 0.0042 | 0.0044 | 0.0055 | 0.0071 | 0.0098 | 0.0126 | 65% |
| Sr–N | 2.454 | 2 | 0.0042 | 0.0044 | 0.0055 | 0.0071 | 0.0098 | 0.0126 | 65% |
| Sr–N | 2.722 | 4 | 0.0055 | 0.0061 | 0.0085 | 0.0114 | 0.0162 | 0.0212 | 33% |
| Sr–N | 2.722 | 4 | 0.0055 | 0.0061 | 0.0085 | 0.0114 | 0.0162 | 0.0212 | 34% |
| Sr–N | 2.722 | 4 | 0.0055 | 0.0061 | 0.0085 | 0.0114 | 0.0162 | 0.0212 | 34% |
| Sr–N | 2.754 | 4 | 0.0057 | 0.0066 | 0.0094 | 0.0129 | 0.0184 | 0.0241 | 29% |
| Sr–N | 2.754 | 4 | 0.0057 | 0.0066 | 0.0094 | 0.0129 | 0.0184 | 0.0241 | 29% |
| Sr–N | 2.754 | 4 | 0.0057 | 0.0066 | 0.0094 | 0.0129 | 0.0184 | 0.0241 | 29% |
| Sr–S | 2.971 | 2 | 0.0036 | 0.0042 | 0.0063 | 0.0087 | 0.0126 | 0.0166 | 49% |
| Sr–S | 2.971 | 2 | 0.0036 | 0.0042 | 0.0063 | 0.0087 | 0.0126 | 0.0166 | 50% |
| Sr–S | 2.971 | 2 | 0.0036 | 0.0042 | 0.0063 | 0.0087 | 0.0126 | 0.0166 | 49% |
| Sr–S | 2.980 | 4 | 0.0036 | 0.0042 | 0.0062 | 0.0087 | 0.0125 | 0.0165 | 46% |
| Sr–S | 2.980 | 4 | 0.0036 | 0.0042 | 0.0062 | 0.0087 | 0.0126 | 0.0165 | 46% |
| Sr–S | 2.980 | 4 | 0.0036 | 0.0042 | 0.0062 | 0.0087 | 0.0125 | 0.0165 | 46% |
| Sr–S | 2.982 | 4 | 0.0037 | 0.0044 | 0.0066 | 0.0093 | 0.0134 | 0.0177 | 44% |
| Sr–S | 2.982 | 4 | 0.0037 | 0.0044 | 0.0066 | 0.0093 | 0.0134 | 0.0177 | 44% |
| Sr–S | 2.982 | 4 | 0.0037 | 0.0044 | 0.0066 | 0.0093 | 0.0134 | 0.0177 | 44% |
| Sr–S | 2.999 | 2 | 0.0038 | 0.0046 | 0.0070 | 0.0098 | 0.0143 | 0.0189 | 43% |
| Sr–S | 2.999 | 2 | 0.0038 | 0.0046 | 0.0070 | 0.0098 | 0.0143 | 0.0189 | 43% |
| Sr–S | 3.000 | 2 | 0.0038 | 0.0046 | 0.0070 | 0.0099 | 0.0144 | 0.0189 | 43% |

Where a shell is narrow, a measurement sees its thermal σ² and the static variance of its lengths added together. By kind, and split at any gap of over 0.2 Å, these are:

| Pair | Contacts in the primitive cell | Mean length (Å) | Static variance (Å²) | Thermal σ² at 20 K (Å²) | At 300 K | Range of lengths (Å) | Range of σ² at 300 K |
| --- | --- | --- | --- | --- | --- | --- | --- |
| H–N | 6 | 1.034 | 0.0000 | 0.0055 | 0.0055 | 1.034 to 1.034 | 0.0055 to 0.0055 |
| H–S | 12 | 3.144 | 0.0000 | 0.0217 | 0.0362 | 3.144 to 3.144 | 0.0361 to 0.0363 |
| Sr–H from 2.65 Å | 18 | 2.672 | 0.0007 | 0.0256 | 0.0328 | 2.654 to 2.709 | 0.0243 to 0.0371 |
| Sr–H from 3.00 Å | 12 | 2.998 | 0.0000 | 0.0281 | 0.0407 | 2.998 to 2.998 | 0.0407 to 0.0407 |
| Sr–H from 3.46 Å | 6 | 3.455 | 0.0000 | 0.0091 | 0.0115 | 3.455 to 3.455 | 0.0115 to 0.0115 |
| Sr–N from 2.45 Å | 6 | 2.454 | 0.0000 | 0.0042 | 0.0071 | 2.454 to 2.454 | 0.0071 to 0.0071 |
| Sr–N from 2.72 Å | 24 | 2.738 | 0.0003 | 0.0056 | 0.0121 | 2.722 to 2.754 | 0.0114 to 0.0129 |
| Sr–S | 36 | 2.982 | 0.0001 | 0.0036 | 0.0091 | 2.971 to 3.000 | 0.0087 to 0.0099 |

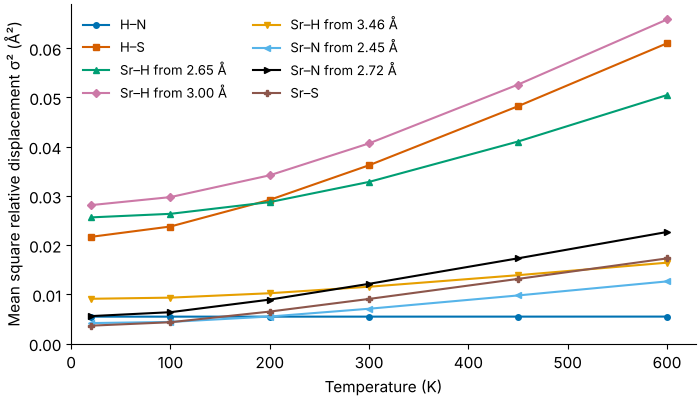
The mean σ² of each kind of near contact in S2. A stiff bond has a small value that rises slowly.

#### Pair distribution

Every pair within 13.5 Å adds a Gaussian of variance σ² at its distance. With ρᵢⱼ(r) the pairs of two elements per Å and per atom, each counted from both of its atoms, ρ the atoms per Å³ and w an element's weight, G(r) = Σ wᵢ·wⱼ·ρᵢⱼ(r)/(⟨w⟩²·r) − 4πr·ρ. Here ρ = 1/19.080. For X-rays w is taken as the atomic number, and for neutrons it is the natural element's scattering length in pymatgen's table. That length is negative for H, whose pairs with the other elements give negative peaks. At 300 K, in 1/Å²:

| r (Å) | X-rays | neutrons |
| --- | --- | --- |
| 1.20 | −0.79 | −1.04 |
| 1.30 | −0.86 | −0.86 |
| 1.40 | −0.92 | −0.92 |
| 1.50 | −0.99 | −0.99 |
| 1.60 | −1.05 | −1.05 |
| 1.70 | −1.12 | −1.12 |
| 1.80 | −1.19 | −1.19 |
| 1.90 | −1.25 | −1.25 |
| 2.00 | −1.32 | −1.32 |
| 2.10 | −1.38 | −1.40 |
| 2.20 | −1.44 | −1.48 |
| 2.30 | −1.40 | −1.21 |
| 2.40 | −1.10 | 0.11 |
| 2.50 | −0.99 | 0.34 |
| 2.60 | −0.82 | 0.85 |
| 2.70 | −0.25 | 3.30 |
| 2.80 | 0.30 | 2.88 |
| 2.90 | 2.28 | 1.35 |
| 3.00 | 3.17 | 0.53 |
| 3.10 | 0.32 | −1.45 |
| 3.20 | −1.68 | −2.54 |
| 3.30 | −2.06 | −2.58 |
| 3.40 | −2.05 | −2.43 |
| 3.50 | −1.83 | −2.03 |
| 3.60 | −0.81 | −1.23 |
| 3.70 | 1.53 | 0.15 |
| 3.80 | 4.30 | 2.31 |
| 3.90 | 5.06 | 4.22 |
| 4.00 | 3.80 | 5.11 |
| 4.10 | 2.51 | 4.67 |
| 4.20 | 1.52 | 2.67 |
| 4.30 | 0.37 | 0.15 |
| 4.40 | −0.63 | −1.40 |
| 4.50 | −1.02 | −1.58 |
| 4.60 | −0.60 | −0.70 |
| 4.70 | −0.63 | −0.32 |
| 4.80 | −1.12 | −0.67 |
| 4.90 | −0.71 | −0.18 |
| 5.00 | −0.16 | 0.07 |
| 5.10 | −1.01 | −1.45 |
| 5.20 | −2.19 | −2.75 |
| 5.30 | −2.15 | −2.42 |
| 5.40 | −1.37 | −1.80 |
| 5.50 | −1.45 | −2.16 |
| 5.60 | −2.24 | −2.84 |
| 5.70 | −2.35 | −2.85 |
| 5.80 | −1.14 | −1.88 |
| 5.90 | 0.67 | −0.35 |
| 6.00 | 0.96 | 0.05 |
| 6.10 | −0.03 | −0.60 |
| 6.20 | −0.41 | 0.28 |
| 6.30 | 0.52 | 3.37 |
| 6.40 | 1.96 | 5.76 |
| 6.50 | 2.11 | 4.98 |
| 6.60 | 1.10 | 2.24 |
| 6.70 | 0.78 | 0.27 |
| 6.80 | 2.08 | 0.97 |
| 6.90 | 3.26 | 3.03 |
| 7.00 | 3.42 | 4.33 |
| 7.10 | 3.23 | 4.31 |
| 7.20 | 1.96 | 2.33 |
| 7.30 | −0.20 | −0.88 |
| 7.40 | −1.85 | −3.38 |
| 7.50 | −2.55 | −4.43 |
| 7.60 | −2.88 | −4.75 |
| 7.70 | −3.23 | −4.89 |
| 7.80 | −2.93 | −4.35 |
| 7.90 | −1.35 | −2.60 |
| 8.00 | −0.25 | −1.20 |

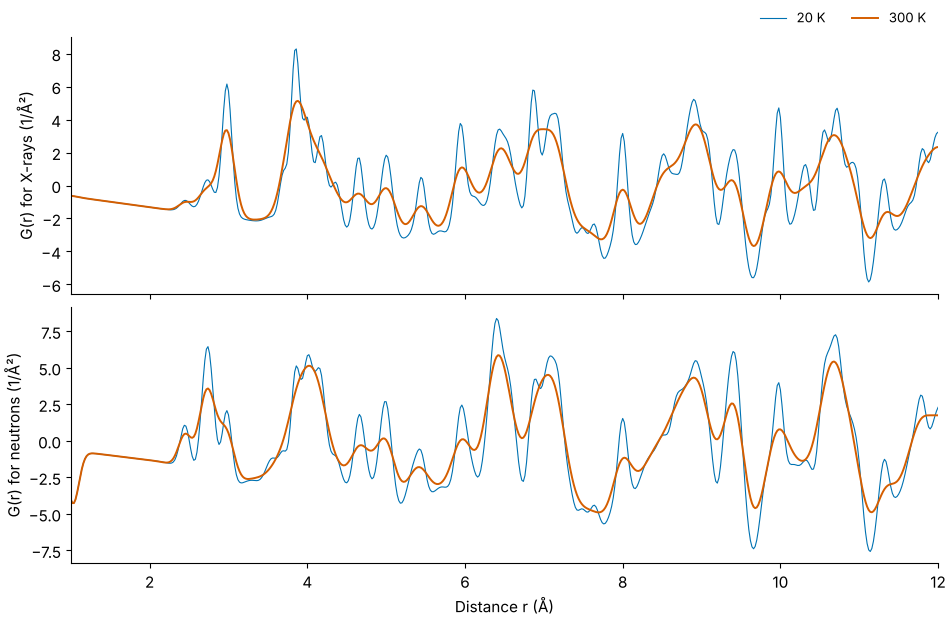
The reduced pair distribution function of S2 at 20 and 300 K, weighted for X-rays and for neutrons. The peaks' widths come from harmonic vibration alone, with no instrument's blur.

#### Kinetic energies and isotopes

An atom's kinetic energy K is half of its share of every mode's energy, and its mean force constant is its mass times its mean square angular frequency. K exceeds the classical 3kT/2 by an amount that, when hot, goes as the force constant over the mass, so among one element's sites the stiffest draws the heavy isotopes most. Modes too soft to count elsewhere are given their classical energy here. For a nominal isotope one unit heavier than the element's mean mass m, whether or not it has one, ln β = (K/kT − 3/2)/(m + 1), to first order in the mass. For the first site below at 300 K that is (137.207/25.852 − 1.5)/(1.01 + 1) = 1896.11×10⁻³. Between two phases at equilibrium the difference of their 1000 ln β is the vibrational part of the fractionation, per thousand. In the heaviest elements the nucleus's size matters more.

| Element | Atoms | Nearest neighbour (Å) | K at 20 K (meV) | K at 300 K | K at 600 K | Force constant (N/m) | 1000 ln β at 300 K | At 600 K |
| --- | --- | --- | --- | --- | --- | --- | --- | --- |
| H | 2 | 1.034 | 131.979 | 137.207 | 156.928 | 213 | 1896.11 | 764.50 |
| H | 2 | 1.034 | 131.979 | 137.208 | 156.931 | 213 | 1896.14 | 764.53 |
| H | 2 | 1.034 | 131.991 | 137.216 | 156.934 | 213 | 1896.29 | 764.56 |
| N | 2 | 1.034 | 34.378 | 51.529 | 86.115 | 274 | 32.87 | 11.03 |
| N | 2 | 1.034 | 34.373 | 51.527 | 86.114 | 274 | 32.86 | 11.03 |
| N | 2 | 1.034 | 34.378 | 51.529 | 86.115 | 274 | 32.87 | 11.03 |
| S | 2 | 2.971 | 19.579 | 42.205 | 79.298 | 89 | 4.01 | 1.02 |
| S | 2 | 2.971 | 19.583 | 42.205 | 79.298 | 89 | 4.01 | 1.02 |
| S | 2 | 2.971 | 19.581 | 42.205 | 79.298 | 89 | 4.01 | 1.02 |
| Sr | 2 | 2.654 | 11.805 | 40.155 | 78.253 | 97 | 0.60 | 0.15 |
| Sr | 2 | 2.654 | 11.809 | 40.155 | 78.254 | 97 | 0.60 | 0.15 |
| Sr | 2 | 2.454 | 12.238 | 40.316 | 78.338 | 109 | 0.67 | 0.17 |
| Sr | 2 | 2.454 | 12.239 | 40.316 | 78.338 | 109 | 0.67 | 0.17 |
| Sr | 2 | 2.654 | 11.810 | 40.156 | 78.254 | 97 | 0.60 | 0.15 |
| Sr | 2 | 2.454 | 12.241 | 40.317 | 78.338 | 109 | 0.67 | 0.17 |

### Limits

As a test, six supercells were drawn from the harmonic phonons' own distribution of displacements, with zero-point motion. This is the rms force that the harmonic constants miss in them, as a share of the whole, at the first of 100, 300 and 600 K where it passes 40%. A large share need not shift an element's mean frequency much.

| T (K) | All atoms of S2 | H | N | S | Sr |
| --- | --- | --- | --- | --- | --- |
| 100 | 52% | 53% | 53% | 14% | 25% |

The motion is harmonic, so the peaks are symmetric. These values have no error bar of their own. In S2 52% of the rms force at 100 K isn't harmonic, so its values at that temperature and above are rough. No separate long-range electric term is added to the phonons, so the splitting of longitudinal from transverse optical modes is missing at Γ and rough near it. A shell ends at the widest gap in its distances that begins within 1.35 times the shortest. For loose contacts a small change of structure can move that end far, so their counts and means can't be compared between polymorphs. The H–S contacts stop at 3.144 Å, and the next is at 3.788 Å. Hydrogen's ln β is rough, since it is first order in a mass that doubles.

## Optical properties of Sr2HSN in polymorph S2

It is one ordered structure, in space group Pmn21.

#### Set-up

The cell has 30 atoms, and these vectors in Å, which fix the axes x, y and z and all fractional coordinates: a₁ = (-4.0138, 0.0000, 0.0000); a₂ = (0.0000, 0.0000, -6.0119); a₃ = (0.0000, -23.9270, 0.0000). The ground state is that of r²SCAN+rVV10 in VASP, at 600 eV on a 6×4×1 mesh, with 192 valence electrons.

```
       N       E                     dE             d eps       ncg     rms          rms(c)
DAV:   1    -0.409516243434E+03   -0.40952E+03   -0.83919E+01  4800   0.353E+01    0.275E+01
DAV:   2    -0.401027411146E+03    0.84888E+01   -0.41221E+01  4815   0.198E+01    0.233E+01
DAV:   3    -0.401163547814E+03   -0.13614E+00   -0.38209E+00  4005   0.501E+00    0.143E+01
DAV:   4    -0.401220327343E+03   -0.56780E-01   -0.13328E+00  4875   0.357E+00    0.236E+00
DAV:   5    -0.401129706842E+03    0.90621E-01   -0.41816E-01  4500   0.211E+00    0.928E-01
DAV:   6    -0.401131821685E+03   -0.21148E-02   -0.30132E-02  4170   0.514E-01    0.591E-01
DAV:   7    -0.401132222072E+03   -0.40039E-03   -0.21898E-03  4860   0.215E-01    0.226E-01
DAV:   8    -0.401132025097E+03    0.19698E-03   -0.44262E-04  4740   0.804E-02    0.608E-02
DAV:   9    -0.401132005207E+03    0.19890E-04   -0.19572E-04  4380   0.371E-02    0.178E-02
DAV:  10    -0.401132006890E+03   -0.16823E-05   -0.63348E-06  2655   0.113E-02
   1 F= -.40113201E+03 E0= -.40113201E+03  d E =-.999047E-36
```

Its density was then held while many empty bands were found on other meshes. ε₂ is the sum of the squared dipoles of all the vertical transitions at each energy, integrated by tetrahedra, and ε₁ follows from it by the Kramers–Kronig relation. This treats electrons and holes as independent, so it has no excitons, no local fields and no transitions that need a phonon. These are the optical run's main settings.

```
ENCUT = 600
NBANDS = 266
ISMEAR = -5
SIGMA = 0.03
METAGGA = R2SCAN
LUSE_VDW = True
BPARAM = 11.95
CPARAM = 0.0093
ICHARG = 11
LOPTICS = True
OMEGAMAX = 120
NEDOS = 12001
CSHIFT = 1e-06
```

#### Convergence

On the 5×3×2 mesh VASP's real part begins with the static tensor:

```
  frequency dependent      REAL DIELECTRIC FUNCTION (independent particle, no local field effects) density-density
     E(ev)        X           Y           Z          XY          YZ          ZX
    0.000000    4.484801    4.485261    4.501361    0.000000    0.000000    0.000000
```

On the 7×5×2 mesh VASP's real part begins with the static tensor:

```
  frequency dependent      REAL DIELECTRIC FUNCTION (independent particle, no local field effects) density-density
     E(ev)        X           Y           Z          XY          YZ          ZX
    0.000000    4.446870    4.485041    4.472100    0.000000    0.000000    0.000000
```

| Mesh | Distinct points | Bands | Complete to (eV) | Least direct gap (eV) | ε₁(0) along x | Along y | Along z | Mean |
| --- | --- | --- | --- | --- | --- | --- | --- | --- |
| 5×3×2 | 12 | 270 | 21.23 | 2.887 | 4.485 | 4.485 | 4.501 | 4.490 |
| 7×5×2 | 24 | 270 | 21.14 | 2.887 | 4.447 | 4.485 | 4.472 | 4.468 |

A run is complete up to its top band's lowest level, measured from the valence top. VASP rounds the number of bands up to suit its processors, so two meshes can have unlike numbers. The finer mesh is the one used from here on. As a check, the static limit was also summed directly from the dipoles at the mesh's points, as ε = 1 + (8π e²/V) Σ w r²/ΔE, where r² is the squared dipole as a mean over x, y and z, with e² = 14.400 eV Å, V = 577.38 Å³ and w each point's weight with its spins. That gives 4.477, against 4.468 from VASP. Up to 19 eV, where both runs are complete, this sum is 4.176 on the coarser mesh and 4.144 on the finer. The table shows how this sum and the oscillator strengths build up with the transitions' energy.

| Up to (eV) | ε₁(0) so far | Electrons' worth of strength |
| --- | --- | --- |
| 3 | 1.004 | 0.01 |
| 4 | 1.220 | 1.23 |
| 5 | 1.715 | 5.49 |
| 6 | 2.234 | 12.03 |
| 7 | 2.692 | 20.15 |
| 8 | 3.100 | 29.76 |
| 9 | 3.449 | 40.23 |
| 10 | 3.694 | 49.44 |
| 12 | 3.899 | 59.56 |
| 14 | 4.009 | 67.30 |
| 16 | 4.084 | 74.26 |
| 18 | 4.129 | 79.71 |
| 20 | 4.172 | 86.35 |
| 22 | 4.251 | 100.87 |
| 24 | 4.345 | 121.84 |
| 26 | 4.414 | 139.62 |
| 28 | 4.445 | 149.20 |
| 30 | 4.460 | 154.38 |
| all | 4.477 | 162.28 |

A complete set of bands would give about the cell's 192 electrons, so 30 are missing, all in transitions above 21.14 eV. One electron's strength at the energy ΔE adds (4π e² ħ²/mV)/ΔE² = 2.39 eV²/ΔE² to the static permittivity. So the permittivity here is too low, by at most 30 × 2.39/21.14² = 0.16, and by less as far as those transitions lie higher.

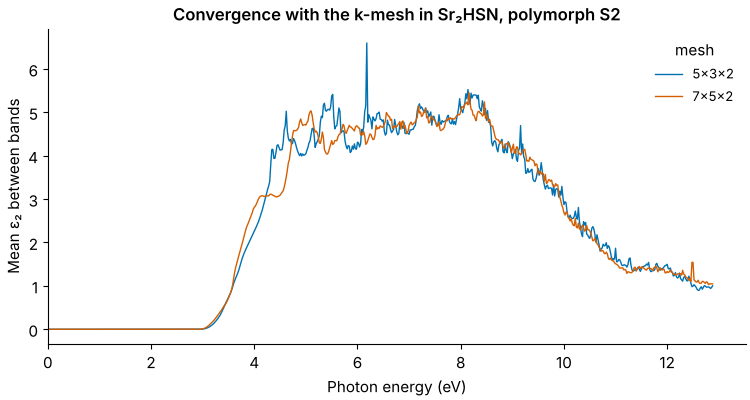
The mean ε₂ of transitions between bands on each k-mesh, as calculated, with no shift and no further smoothing.

#### The gap

The band edges were sought on the finer mesh and in a further run at the held density, at Γ and at the band edges' own points. These are VASP's levels in eV round the gap, where the edges and the least direct gap lie.

```
 k-point     1 :       0.0000    0.0000    0.0000
  band No.  band energies     occupation
     95       3.1519      2.00000
     96       3.1643      2.00000
     97       6.0514      0.00000
     98       6.4859      0.00000
```

So r²SCAN+rVV10 has the valence top at Γ and the conduction bottom at Γ, and its gap is 6.0514 − 3.1643 = 2.887 eV. The least direct gap is 2.887 eV, at Γ.

A semilocal functional tends to make gaps too narrow, so the levels were calculated again in the hybrid HSE06. A gap needs fewer k-points than a spectrum does. It was run at 500 eV on a 4×3×1 mesh, with the band edges' own points added at no weight where the mesh lacks them. r²SCAN was run first with the same settings and no rVV10, to give the starting orbitals and a gap to compare with.

```
 k-point     1 :       0.0000    0.0000    0.0000
  band No.  band energies     occupation
     95       3.1737      2.00000
     96       3.1847      2.00000
     97       6.1119      0.00000
     98       6.5652      0.00000
```

Its gap is 6.1119 − 3.1847 = 2.927 eV, and its least direct gap among these few points 2.927 eV. The hybrid then took these settings and cycles.

```
ENCUT = 500
NBANDS = 120
GGA = PE
LHFCALC = True
HFSCREEN = 0.20787
PRECFOCK = Fast
```

```
       N       E                     dE             d eps       ncg     rms          rms(c)
DAV:   1    -0.239169952771E+03   -0.23917E+03   -0.26793E+00  1440   0.738E+00    0.162E+01
DAV:   2    -0.239196684644E+03   -0.26732E-01   -0.16071E-01  2320   0.173E+00    0.237E+01
DAV:   3    -0.239197939964E+03   -0.12553E-02   -0.68809E-03  1930   0.270E-01    0.187E+01
DAV:   4    -0.239197970939E+03   -0.30974E-04   -0.52016E-04  1160   0.108E-01    0.142E+01
DAV:   5    -0.239197920949E+03    0.49990E-04   -0.26062E-04  1080   0.976E-02    0.107E+01
DAV:   6    -0.239197922925E+03   -0.19764E-05   -0.22590E-04   980   0.835E-02    0.809E+00
DAV:   7    -0.239197951785E+03   -0.28859E-04   -0.17309E-04   920   0.812E-02
   1 F= -.23919795E+03 E0= -.23919795E+03  d E =-.345614E-18
```

These are its levels at every point that was run.

```
 k-point     1 :       0.0000    0.0000    0.0000
  band No.  band energies     occupation
     95       2.6631      2.00000
     96       2.6874      2.00000
     97       6.2533      0.00000
     98       6.6030      0.00000
 k-point     2 :       0.2500    0.0000    0.0000
  band No.  band energies     occupation
     95       2.3578      2.00000
     96       2.3593      2.00000
     97       6.8022      0.00000
     98       6.8521      0.00000
 k-point     3 :       0.5000    0.0000    0.0000
  band No.  band energies     occupation
     95       2.2837      2.00000
     96       2.2837      2.00000
     97       6.3967      0.00000
     98       6.3967      0.00000
 k-point     4 :       0.0000    0.3333    0.0000
  band No.  band energies     occupation
     95       2.5650      2.00000
     96       2.5969      2.00000
     97       6.6037      0.00000
     98       7.2320      0.00000
 k-point     5 :       0.2500    0.3333    0.0000
  band No.  band energies     occupation
     95       2.3011      2.00000
     96       2.3154      2.00000
     97       7.6561      0.00000
     98       7.6997      0.00000
 k-point     6 :       0.5000    0.3333    0.0000
  band No.  band energies     occupation
     95       2.2523      2.00000
     96       2.2523      2.00000
     97       7.2993      0.00000
     98       7.2993      0.00000
```

The valence top lies at Γ and the conduction bottom at Γ, so the gap is 6.2533 − 2.6874 = 3.566 eV. Among these points the least direct gap is 3.566 eV, at Γ. At the same settings the hybrid thus changes the gap by +0.639 eV. Those settings, with no rVV10, a lower cutoff and fewer points, take the gap from r²SCAN+rVV10's 2.887 to 2.927 eV, which no error bar here covers. Against the gap of the spectrum's own bands, HSE06's lies 3.5659 − 2.8871 = 0.6788 eV higher. Moving all their empty levels up by that puts their least direct gap at 2.887 + 0.679 = 3.57 eV.

For an error bar both were run again on a 3×2×1 mesh. First r²SCAN, then HSE06:

```
 k-point     1 :       0.0000    0.0000    0.0000
  band No.  band energies     occupation
     95       3.1796      2.00000
     96       3.1916      2.00000
     97       6.1129      0.00000
     98       6.5676      0.00000
```

```
 k-point     1 :       0.0000    0.0000    0.0000
  band No.  band energies     occupation
     95       2.6687      2.00000
     96       2.6876      2.00000
     97       6.2586      0.00000
     98       6.6103      0.00000
```

Here the gaps are 6.1129 − 3.1916 = 2.921 eV and 6.2586 − 2.6876 = 3.571 eV, so the hybrid's change is +0.650 eV. HSE06's gaps on the two meshes differ by |3.5659 − 3.5710| = 0.0051 eV.

Heavy atoms' orbitals make up part of the band edges, so r²SCAN was also run with spinors and spin–orbit coupling, self-consistently on a 3×2×1 mesh with the band edges' own points added. Without the coupling it gave edges that are already printed above. These are the edges with it, where each level holds one electron.

```
 k-point     1 :       0.0000    0.0000    0.0000
  band No.  band energies     occupation
    189       3.1661      1.00000
    190       3.1661      1.00000
    191       3.2072      1.00000
    192       3.2072      1.00000
    193       6.1125      0.00000
    194       6.1125      0.00000
    195       6.5673      0.00000
    196       6.5673      0.00000
```

The gap goes from 6.1129 − 3.1916 = 2.921 eV to 6.1125 − 3.2072 = 2.905 eV, a change of -0.016 eV. Added to HSE06's gap, that gives 3.55 eV. The spectrum below leaves the coupling out.

#### Which transitions are allowed

A transition's oscillator strength along an axis is f = ΔE |r|² / (ħ²/2m), with r the dipole between its two states, read from VASP's file WAVEDER. It is added up over degenerate levels, for one spin. ħ²/2m is 3.810 eV Å². Here and below, physical constants are CODATA's. V1 is the highest filled band and C1 the lowest empty one. Here a transition counts as allowed if f reaches 0.05 along some axis, as forbidden if it stays under 0.001, and as weak in between. These are the lowest at the points of the further run, among those from at most the 11 highest filled bands to at most the 7 lowest empty ones, with r²SCAN+rVV10's own energies.

At Γ:

| ΔE (eV) | From | To | r² along x, y, z (Å²) | f along x | f along y | f along z | Kind |
| --- | --- | --- | --- | --- | --- | --- | --- |
| 2.887 | V1 (N p 63% and S p 24%) | C1 (Sr d 97%) | 0.0000, 0.0000, 0.0000 | 0.0000 | 0.0000 | 0.0000 | forbidden |
| 2.900 | V2 (N p 69% and S p 19%) | C1 (Sr d 97%) | 0.0000, 0.0000, 0.0022 | 0.0000 | 0.0000 | 0.0017 | weak |
| 2.939 | V3 (N p 72% and S p 15%) | C1 (Sr d 97%) | 0.0000, 1.8927, 0.0000 | 0.0000 | 1.4602 | 0.0000 | allowed |
| 3.004 | V4 (N p 77%) | C1 (Sr d 97%) | 1.2745, 0.0000, 0.0000 | 1.0049 | 0.0000 | 0.0000 | allowed |
| 3.028 | V5+6 (N p 72%, S p 12% and Sr d 10%) | C1 (Sr d 97%) | 0.0003, 0.0000, 0.0000 | 0.0003 | 0.0000 | 0.0000 | forbidden |
| 3.217 | V7+8 (N p 73% and Sr d 12%) | C1 (Sr d 97%) | 0.0000, 0.0000, 0.0000 | 0.0000 | 0.0000 | 0.0000 | forbidden |
| 3.293 | V9 (N p 68% and S p 15%) | C1 (Sr d 97%) | 0.0000, 0.0097, 0.0000 | 0.0000 | 0.0084 | 0.0000 | weak |
| 3.322 | V1 (N p 63% and S p 24%) | C2 (Sr s 50%, N s 19% and S s 14%) | 2.1167, 0.0000, 0.0000 | 1.8454 | 0.0000 | 0.0000 | allowed |
| 3.334 | V2 (N p 69% and S p 19%) | C2 (Sr s 50%, N s 19% and S s 14%) | 0.0000, 1.6932, 0.0000 | 0.0000 | 1.4817 | 0.0000 | allowed |
| 3.358 | V10 (N p 71%) | C1 (Sr d 97%) | 0.0000, 0.0000, 0.0265 | 0.0000 | 0.0000 | 0.0234 | weak |
| 3.374 | V3 (N p 72% and S p 15%) | C2 (Sr s 50%, N s 19% and S s 14%) | 0.0000, 0.0000, 0.0477 | 0.0000 | 0.0000 | 0.0423 | weak |
| 3.422 | V11 (N p 68% and S p 11%) | C1 (Sr d 97%) | 0.0000, 0.0001, 0.0000 | 0.0000 | 0.0001 | 0.0000 | forbidden |

The lowest transition, at Γ, goes from N p 63% and S p 24% to Sr d 97%. It is forbidden. The lowest allowed one at the points listed lies 0.052 eV higher, at Γ.

#### The spectrum

These are rows of VASP's imaginary part, every 0.1 eV and then every 0.5, on the 7×5×2 mesh, from just under the gap, before any shift.

```
  frequency dependent IMAGINARY DIELECTRIC FUNCTION (independent particle, no local field effects) density-density
     E(ev)      X         Y         Z        XY        YZ        ZX
    2.600000    0.000000    0.000000    0.000000    0.000000    0.000000    0.000000
    2.700000    0.000000    0.000000    0.000000    0.000000    0.000000    0.000000
    2.800000    0.000000    0.000000    0.000000    0.000000    0.000000    0.000000
    2.900000    0.000022    0.000018    0.000000    0.000000    0.000000    0.000000
    3.000000    0.003555    0.025289    0.000187    0.000000    0.000000    0.000000
    3.100000    0.055998    0.150032    0.001154    0.000000    0.000000    0.000000
    3.200000    0.206372    0.338540    0.003272    0.000000    0.000000    0.000000
    3.300000    0.424252    0.566840    0.007763    0.000000    0.000000    0.000000
    3.400000    0.610780    0.836669    0.081941    0.000000    0.000000    0.000000
    3.500000    0.816326    1.091956    0.252440    0.000000    0.000000    0.000000
    3.600000    1.185008    1.658520    0.663199    0.000000    0.000000    0.000000
    3.700000    1.637129    2.052251    1.395329    0.000000    0.000000    0.000000
    3.800000    2.012454    2.341619    2.049795    0.000000    0.000000    0.000000
    3.900000    2.307338    2.584699    2.598105    0.000000    0.000000    0.000000
    4.000000    2.580891    3.201742    2.652967    0.000000    0.000000    0.000000
    4.100000    2.831429    3.624515    2.667396    0.000000    0.000000    0.000000
    4.200000    3.016801    3.824881    2.329026    0.000000    0.000000    0.000000
    4.300000    3.291418    3.777670    2.245230    0.000000    0.000000    0.000000
    4.400000    3.473968    3.649780    2.057044    0.000000    0.000000    0.000000
    4.500000    3.618046    3.579305    2.071573    0.000000    0.000000    0.000000
    4.600000    3.804306    3.745991    2.607136    0.000000    0.000000    0.000000
    4.700000    4.433758    3.935448    3.877357    0.000000    0.000000    0.000000
    4.800000    5.023659    4.282725    4.412375    0.000000    0.000000    0.000000
    4.900000    5.269807    4.596509    4.735100    0.000000    0.000000    0.000000
    5.000000    4.819992    4.472087    4.786466    0.000000    0.000000    0.000000
    5.100000    4.950511    4.499999    5.645632    0.000000    0.000000    0.000000
    5.200000    4.681977    3.983361    5.023765    0.000000    0.000000    0.000000
    5.300000    4.147726    3.825872    4.971276    0.000000    0.000000    0.000000
    5.400000    3.904663    3.462923    4.771797    0.000000    0.000000    0.000000
    5.500000    4.202924    3.703917    5.124462    0.000000    0.000000    0.000000
    5.600000    4.365470    3.704452    4.944612    0.000000    0.000000    0.000000
    5.700000    4.533503    3.985795    5.250978    0.000000    0.000000    0.000000
    5.800000    4.445801    3.916761    5.470437    0.000000    0.000000    0.000000
    5.900000    4.559263    3.993287    5.174559    0.000000    0.000000    0.000000
    6.000000    4.874724    4.020964    5.086273    0.000000    0.000000    0.000000
    6.100000    4.373667    4.037493    4.973042    0.000000    0.000000    0.000000
    6.200000    4.196642    4.046259    4.794182    0.000000    0.000000    0.000000
    6.300000    4.177030    4.014547    4.933747    0.000000    0.000000    0.000000
    6.400000    4.625416    4.295367    5.022409    0.000000    0.000000    0.000000
    6.500000    4.887509    4.161955    5.095214    0.000000    0.000000    0.000000
    6.600000    4.852230    4.594571    5.239764    0.000000    0.000000    0.000000
    6.700000    4.535404    4.448806    4.891591    0.000000    0.000000    0.000000
    6.800000    4.665853    4.650579    4.946167    0.000000    0.000000    0.000000
    6.900000    4.511161    4.657785    4.860445    0.000000    0.000000    0.000000
    7.000000    4.580305    4.435508    5.014974    0.000000    0.000000    0.000000
    7.100000    4.521002    4.776738    4.997632    0.000000    0.000000    0.000000
    7.200000    4.569479    4.933729    5.123546    0.000000    0.000000    0.000000
    7.300000    4.478336    5.021487    5.119729    0.000000    0.000000    0.000000
    7.400000    4.357786    4.828198    5.073011    0.000000    0.000000    0.000000
    7.500000    4.507756    4.973086    5.042984    0.000000    0.000000    0.000000
    7.600000    4.279902    4.748681    4.698608    0.000000    0.000000    0.000000
    7.700000    4.264654    5.116193    4.824054    0.000000    0.000000    0.000000
    7.800000    4.438328    5.284598    4.977341    0.000000    0.000000    0.000000
    7.900000    4.380900    4.976495    5.283033    0.000000    0.000000    0.000000
    8.000000    4.387327    5.151230    5.528684    0.000000    0.000000    0.000000
    8.100000    4.488036    5.406070    5.637419    0.000000    0.000000    0.000000
    8.200000    4.546923    5.175968    5.444934    0.000000    0.000000    0.000000
    8.300000    4.277645    4.971460    5.106654    0.000000    0.000000    0.000000
    8.400000    4.501673    5.460669    4.989042    0.000000    0.000000    0.000000
    8.500000    4.417574    5.684089    4.867308    0.000000    0.000000    0.000000
    8.600000    4.390770    5.271116    4.413149    0.000000    0.000000    0.000000
    8.700000    4.263491    4.799168    4.012130    0.000000    0.000000    0.000000
    8.800000    4.340483    4.743743    3.907377    0.000000    0.000000    0.000000
    8.900000    4.285164    4.468307    3.789084    0.000000    0.000000    0.000000
    9.000000    4.164398    4.376704    3.926679    0.000000    0.000000    0.000000
    9.100000    4.461065    4.361647    3.736346    0.000000    0.000000    0.000000
    9.200000    4.360493    3.922440    3.841985    0.000000    0.000000    0.000000
    9.300000    4.004320    4.062046    3.633335    0.000000    0.000000    0.000000
    9.400000    4.090997    4.158270    3.456121    0.000000    0.000000    0.000000
    9.500000    3.664557    3.732386    3.205202    0.000000    0.000000    0.000000
    9.600000    3.857622    3.688987    3.256463    0.000000    0.000000    0.000000
    9.700000    3.886325    3.559748    2.984445    0.000000    0.000000    0.000000
    9.800000    3.430293    3.602294    2.722964    0.000000    0.000000    0.000000
    9.900000    3.279199    3.619526    2.529190    0.000000    0.000000    0.000000
   10.000000    3.020742    2.840340    2.247932    0.000000    0.000000    0.000000
   10.100000    2.954293    2.654503    2.062456    0.000000    0.000000    0.000000
   10.200000    2.820785    2.419645    1.878895    0.000000    0.000000    0.000000
   10.300000    2.774040    2.317871    1.841959    0.000000    0.000000    0.000000
   10.400000    2.641379    2.420199    1.736650    0.000000    0.000000    0.000000
   10.500000    2.732204    2.328604    1.758631    0.000000    0.000000    0.000000
   10.600000    2.464297    2.259730    1.607691    0.000000    0.000000    0.000000
   10.700000    2.277093    1.706995    1.646118    0.000000    0.000000    0.000000
   10.800000    1.990920    1.558115    1.582242    0.000000    0.000000    0.000000
   10.900000    1.692464    1.609260    1.547030    0.000000    0.000000    0.000000
   11.000000    1.596382    1.405581    1.520150    0.000000    0.000000    0.000000
   11.100000    1.416200    1.328429    1.528884    0.000000    0.000000    0.000000
   11.200000    1.424117    1.286957    1.518295    0.000000    0.000000    0.000000
   11.300000    1.248081    1.155546    1.503991    0.000000    0.000000    0.000000
   11.400000    1.354246    1.213400    1.491352    0.000000    0.000000    0.000000
   11.500000    1.595731    1.188978    1.492372    0.000000    0.000000    0.000000
   11.600000    1.363606    1.232046    1.461786    0.000000    0.000000    0.000000
   11.700000    1.254873    1.258099    1.637818    0.000000    0.000000    0.000000
   11.800000    1.417055    1.168174    1.700504    0.000000    0.000000    0.000000
   11.900000    1.357742    1.108858    1.601500    0.000000    0.000000    0.000000
   12.000000    1.233597    1.173914    1.558442    0.000000    0.000000    0.000000
   12.100000    1.167892    1.211455    1.568067    0.000000    0.000000    0.000000
   12.200000    1.227465    1.148494    1.506351    0.000000    0.000000    0.000000
   12.300000    1.652544    1.117874    1.536731    0.000000    0.000000    0.000000
   12.400000    1.128392    0.951033    1.403529    0.000000    0.000000    0.000000
   12.500000    1.204923    0.923720    1.278750    0.000000    0.000000    0.000000
   12.600000    1.389106    0.888636    1.311314    0.000000    0.000000    0.000000
   12.700000    1.107590    0.979640    1.218808    0.000000    0.000000    0.000000
   12.800000    1.024308    0.962793    1.102730    0.000000    0.000000    0.000000
   13.000000    1.011516    1.006925    1.298913    0.000000    0.000000    0.000000
   13.500000    1.141979    0.984694    1.163302    0.000000    0.000000    0.000000
   14.000000    0.979301    0.962570    1.332451    0.000000    0.000000    0.000000
   14.500000    0.767131    0.865113    1.095887    0.000000    0.000000    0.000000
   15.000000    0.740792    0.828420    0.916625    0.000000    0.000000    0.000000
   15.500000    0.758741    0.792741    0.897252    0.000000    0.000000    0.000000
   16.000000    0.687644    0.803312    0.852821    0.000000    0.000000    0.000000
   16.500000    0.626554    0.543815    0.929172    0.000000    0.000000    0.000000
   17.000000    0.575664    0.495014    0.706067    0.000000    0.000000    0.000000
   17.500000    0.493522    0.456932    0.580735    0.000000    0.000000    0.000000
   18.000000    0.518641    0.485226    0.590567    0.000000    0.000000    0.000000
   18.500000    0.396387    0.413065    0.475973    0.000000    0.000000    0.000000
   19.000000    0.383998    0.434314    0.375769    0.000000    0.000000    0.000000
   19.500000    0.936907    0.936670    0.900137    0.000000    0.000000    0.000000
   20.000000    1.103202    1.033338    1.000683    0.000000    0.000000    0.000000
   20.500000    1.336669    1.283686    1.560844    0.000000    0.000000    0.000000
   21.000000    1.336072    1.379558    1.384109    0.000000    0.000000    0.000000
```

Every transition under 30 eV was moved up by the 0.679 eV that brings the gap to HSE06's, with its dipole kept, and ε₁ was found again. That takes the mean static permittivity from 4.47 to 4.16, with principal values from 4.14 to 4.17.

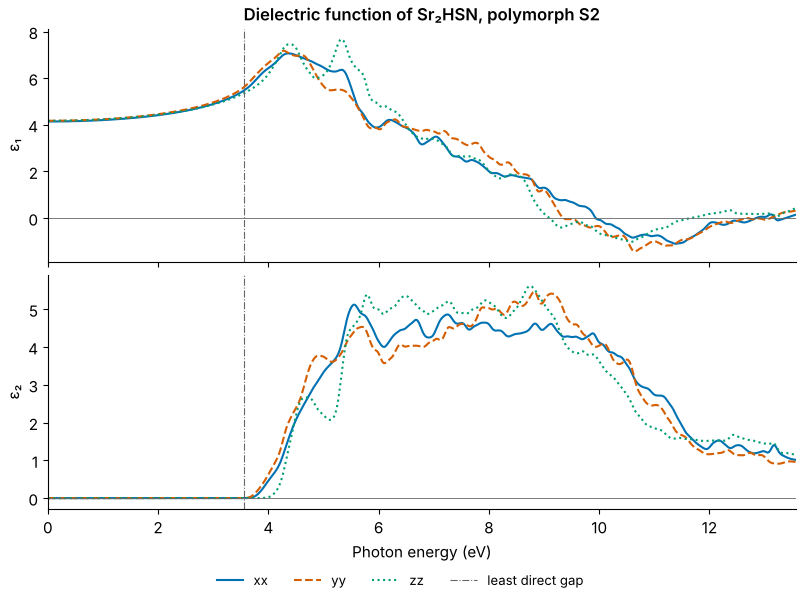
The real (top) and imaginary (bottom) diagonal parts of the dielectric tensor from independent transitions in r²SCAN+rVV10, moved up by 0.68 eV to HSE06's gap, smoothed by 0.05 eV.

The table gives the tensor that results, in the axes above, each value as a mean over 0.02 eV. The complex index is n + ik = √ε, the absorption coefficient is α = 4πk/λ, and the reflectance face on is |(√ε − 1)/(√ε + 1)|². In the table n, k and α are those of the mean of the tensor's diagonal, and R is the mean over its three principal polarisations.

| Energy (eV) | ε₁ xx | ε₁ yy | ε₁ zz | ε₂ xx | ε₂ yy | ε₂ zz | n | k | α (1/µm) | R (%) |
| --- | --- | --- | --- | --- | --- | --- | --- | --- | --- | --- |
| 0.0 | 4.14 | 4.17 | 4.17 | 0.00 | 0.00 | 0.00 | 2.040 | 0.000 | 0.00 | 11.7 |
| 0.5 | 4.16 | 4.19 | 4.19 | 0.00 | 0.00 | 0.00 | 2.044 | 0.000 | 0.00 | 11.8 |
| 1.0 | 4.20 | 4.24 | 4.23 | 0.00 | 0.00 | 0.00 | 2.055 | 0.000 | 0.00 | 11.9 |
| 1.5 | 4.29 | 4.32 | 4.31 | 0.00 | 0.00 | 0.00 | 2.075 | 0.000 | 0.00 | 12.2 |
| 2.0 | 4.41 | 4.46 | 4.43 | 0.00 | 0.00 | 0.00 | 2.106 | 0.000 | 0.00 | 12.7 |
| 2.5 | 4.60 | 4.65 | 4.61 | 0.00 | 0.00 | 0.00 | 2.150 | 0.000 | 0.00 | 13.3 |
| 2.6 | 4.65 | 4.71 | 4.65 | 0.00 | 0.00 | 0.00 | 2.161 | 0.000 | 0.00 | 13.5 |
| 2.7 | 4.70 | 4.76 | 4.70 | 0.00 | 0.00 | 0.00 | 2.173 | 0.000 | 0.00 | 13.7 |
| 2.8 | 4.76 | 4.82 | 4.75 | 0.00 | 0.00 | 0.00 | 2.186 | 0.000 | 0.00 | 13.9 |
| 2.9 | 4.82 | 4.89 | 4.81 | 0.00 | 0.00 | 0.00 | 2.200 | 0.000 | 0.00 | 14.1 |
| 3.0 | 4.89 | 4.96 | 4.87 | 0.00 | 0.00 | 0.00 | 2.215 | 0.000 | 0.00 | 14.3 |
| 3.1 | 4.97 | 5.05 | 4.94 | 0.00 | 0.00 | 0.00 | 2.232 | 0.000 | 0.00 | 14.5 |
| 3.2 | 5.05 | 5.14 | 5.01 | 0.00 | 0.00 | 0.00 | 2.251 | 0.000 | 0.00 | 14.8 |
| 3.3 | 5.15 | 5.24 | 5.09 | 0.00 | 0.00 | 0.00 | 2.272 | 0.000 | 0.00 | 15.1 |
| 3.4 | 5.26 | 5.36 | 5.19 | 0.00 | 0.00 | 0.00 | 2.296 | 0.000 | 0.00 | 15.5 |
| 3.5 | 5.38 | 5.51 | 5.29 | 0.00 | 0.00 | 0.00 | 2.323 | 0.000 | 0.00 | 15.8 |
| 3.6 | 5.54 | 5.69 | 5.41 | 0.00 | 0.00 | 0.00 | 2.355 | 0.000 | 0.00 | 16.3 |
| 3.7 | 5.74 | 5.95 | 5.54 | 0.01 | 0.04 | 0.00 | 2.397 | 0.003 | 0.13 | 16.9 |
| 3.8 | 6.00 | 6.22 | 5.70 | 0.08 | 0.19 | 0.00 | 2.444 | 0.019 | 0.71 | 17.6 |
| 3.9 | 6.25 | 6.45 | 5.90 | 0.25 | 0.38 | 0.00 | 2.490 | 0.042 | 1.67 | 18.2 |
| 4.0 | 6.43 | 6.66 | 6.16 | 0.47 | 0.62 | 0.01 | 2.535 | 0.072 | 2.93 | 18.9 |
| 4.1 | 6.60 | 6.83 | 6.51 | 0.65 | 0.89 | 0.11 | 2.580 | 0.106 | 4.41 | 19.6 |
| 4.2 | 6.84 | 7.05 | 6.95 | 0.87 | 1.16 | 0.30 | 2.640 | 0.148 | 6.28 | 20.5 |
| 4.3 | 7.06 | 7.22 | 7.44 | 1.29 | 1.81 | 0.86 | 2.702 | 0.244 | 10.65 | 21.5 |
| 4.4 | 7.07 | 7.03 | 7.47 | 1.72 | 2.11 | 1.53 | 2.701 | 0.330 | 14.73 | 21.8 |
| 4.5 | 6.99 | 6.93 | 7.38 | 2.08 | 2.38 | 2.22 | 2.697 | 0.413 | 18.86 | 22.0 |
| 4.6 | 6.88 | 7.01 | 6.81 | 2.36 | 2.68 | 2.66 | 2.671 | 0.481 | 22.41 | 22.1 |
| 4.7 | 6.78 | 6.85 | 6.38 | 2.61 | 3.27 | 2.64 | 2.639 | 0.538 | 25.64 | 22.0 |
| 4.8 | 6.71 | 6.42 | 6.06 | 2.91 | 3.63 | 2.67 | 2.597 | 0.591 | 28.74 | 21.8 |
| 4.9 | 6.60 | 5.94 | 6.02 | 3.08 | 3.81 | 2.33 | 2.559 | 0.600 | 29.80 | 21.5 |
| 5.0 | 6.47 | 5.65 | 6.11 | 3.35 | 3.78 | 2.22 | 2.540 | 0.613 | 31.06 | 21.4 |
| 5.1 | 6.31 | 5.46 | 6.42 | 3.50 | 3.62 | 2.04 | 2.535 | 0.602 | 31.12 | 21.3 |
| 5.2 | 6.27 | 5.51 | 6.97 | 3.66 | 3.61 | 2.10 | 2.573 | 0.607 | 32.01 | 21.9 |
| 5.3 | 6.37 | 5.52 | 7.81 | 3.89 | 3.76 | 2.92 | 2.647 | 0.665 | 35.73 | 23.1 |
| 5.4 | 6.32 | 5.50 | 7.58 | 4.65 | 4.04 | 4.17 | 2.667 | 0.804 | 44.01 | 24.3 |
| 5.5 | 5.62 | 5.13 | 6.69 | 5.07 | 4.28 | 4.42 | 2.571 | 0.892 | 49.73 | 24.1 |
| 5.6 | 4.78 | 4.78 | 6.33 | 5.09 | 4.52 | 4.65 | 2.491 | 0.954 | 54.14 | 24.0 |
| 5.7 | 4.56 | 4.48 | 6.30 | 4.85 | 4.56 | 4.89 | 2.460 | 0.969 | 55.96 | 23.9 |
| 5.8 | 4.02 | 3.87 | 5.37 | 4.81 | 4.41 | 5.57 | 2.350 | 1.049 | 61.69 | 23.7 |
| 5.9 | 3.85 | 3.84 | 4.99 | 4.60 | 3.94 | 5.04 | 2.283 | 0.991 | 59.27 | 22.3 |
| 6.0 | 3.95 | 3.72 | 4.97 | 4.18 | 4.20 | 5.23 | 2.280 | 0.995 | 60.51 | 22.3 |
| 6.1 | 4.10 | 4.02 | 4.83 | 3.91 | 3.49 | 4.73 | 2.262 | 0.893 | 55.24 | 20.8 |
| 6.2 | 4.21 | 4.11 | 4.62 | 4.11 | 3.67 | 5.01 | 2.278 | 0.935 | 58.78 | 21.5 |
| 6.3 | 4.10 | 4.34 | 4.61 | 4.39 | 3.86 | 5.04 | 2.298 | 0.965 | 61.59 | 22.1 |
| 6.4 | 3.97 | 3.99 | 4.37 | 4.52 | 4.25 | 5.39 | 2.277 | 1.037 | 67.25 | 22.9 |
| 6.5 | 3.94 | 3.99 | 4.01 | 4.48 | 4.03 | 5.41 | 2.247 | 1.033 | 68.05 | 22.6 |
| 6.6 | 3.70 | 3.82 | 3.65 | 4.58 | 4.02 | 5.19 | 2.195 | 1.048 | 70.08 | 22.3 |
| 6.7 | 3.37 | 3.77 | 3.41 | 4.82 | 4.07 | 5.02 | 2.161 | 1.073 | 72.90 | 22.5 |
| 6.8 | 3.14 | 3.68 | 3.40 | 4.39 | 3.99 | 5.28 | 2.132 | 1.068 | 73.59 | 22.1 |
| 6.9 | 3.34 | 3.86 | 3.52 | 4.29 | 4.18 | 4.83 | 2.152 | 1.030 | 72.02 | 21.7 |
| 7.0 | 3.52 | 3.83 | 3.38 | 4.25 | 4.01 | 4.90 | 2.149 | 1.021 | 72.43 | 21.6 |
| 7.1 | 3.45 | 3.52 | 3.32 | 4.70 | 4.07 | 5.13 | 2.144 | 1.080 | 77.72 | 22.4 |
| 7.2 | 3.14 | 3.87 | 3.16 | 4.83 | 4.27 | 5.08 | 2.146 | 1.102 | 80.42 | 22.8 |
| 7.3 | 2.73 | 3.38 | 2.80 | 4.87 | 4.55 | 5.27 | 2.085 | 1.175 | 86.92 | 23.5 |
| 7.4 | 2.66 | 3.45 | 2.62 | 4.62 | 4.51 | 4.94 | 2.053 | 1.142 | 85.65 | 22.8 |
| 7.5 | 2.58 | 3.19 | 2.62 | 4.64 | 4.72 | 4.96 | 2.041 | 1.170 | 88.94 | 23.1 |
| 7.6 | 2.34 | 3.09 | 2.61 | 4.51 | 4.74 | 4.84 | 2.011 | 1.168 | 89.95 | 22.9 |
| 7.7 | 2.53 | 3.25 | 2.61 | 4.61 | 4.58 | 5.05 | 2.037 | 1.165 | 90.93 | 23.1 |
| 7.8 | 2.44 | 3.24 | 2.53 | 4.56 | 4.77 | 5.02 | 2.030 | 1.178 | 93.14 | 23.2 |
| 7.9 | 2.21 | 2.66 | 2.37 | 4.64 | 5.05 | 5.32 | 1.996 | 1.253 | 100.35 | 24.3 |
| 8.0 | 1.94 | 2.53 | 2.03 | 4.66 | 5.40 | 5.21 | 1.962 | 1.297 | 105.16 | 24.9 |
| 8.1 | 1.97 | 2.60 | 1.93 | 4.39 | 5.11 | 5.14 | 1.937 | 1.259 | 103.38 | 24.1 |
| 8.2 | 1.86 | 2.19 | 1.66 | 4.46 | 4.94 | 4.82 | 1.873 | 1.265 | 105.16 | 24.0 |
| 8.3 | 1.76 | 2.33 | 1.79 | 4.26 | 4.75 | 4.73 | 1.863 | 1.229 | 103.41 | 23.3 |
| 8.4 | 1.84 | 2.35 | 1.92 | 4.36 | 5.23 | 4.90 | 1.908 | 1.266 | 107.81 | 24.1 |
| 8.5 | 1.77 | 1.96 | 1.82 | 4.41 | 5.13 | 5.00 | 1.876 | 1.292 | 111.31 | 24.5 |
| 8.6 | 1.76 | 1.92 | 1.72 | 4.39 | 5.08 | 5.30 | 1.876 | 1.312 | 114.36 | 24.9 |
| 8.7 | 1.70 | 1.90 | 1.44 | 4.48 | 5.28 | 5.64 | 1.882 | 1.364 | 120.28 | 25.9 |
| 8.8 | 1.65 | 1.63 | 0.79 | 4.70 | 5.41 | 5.59 | 1.839 | 1.423 | 126.89 | 27.1 |
| 8.9 | 1.25 | 1.02 | 0.44 | 4.59 | 5.14 | 5.39 | 1.736 | 1.453 | 131.04 | 27.6 |
| 9.0 | 1.44 | 1.39 | 0.21 | 4.48 | 5.25 | 5.17 | 1.744 | 1.424 | 129.92 | 27.2 |
| 9.1 | 1.22 | 0.96 | 0.00 | 4.47 | 5.38 | 4.90 | 1.687 | 1.457 | 134.39 | 27.9 |
| 9.2 | 0.83 | 0.44 | -0.27 | 4.42 | 5.35 | 4.77 | 1.611 | 1.503 | 140.18 | 29.1 |
| 9.3 | 0.72 | 0.13 | -0.42 | 4.37 | 5.32 | 4.34 | 1.552 | 1.506 | 141.94 | 29.5 |
| 9.4 | 0.83 | -0.07 | -0.32 | 4.37 | 4.74 | 4.00 | 1.503 | 1.454 | 138.49 | 28.5 |
| 9.5 | 0.64 | -0.15 | -0.23 | 4.21 | 4.52 | 3.88 | 1.465 | 1.435 | 138.19 | 28.1 |
| 9.6 | 0.49 | -0.13 | -0.16 | 4.33 | 4.75 | 3.82 | 1.478 | 1.455 | 141.54 | 28.5 |
| 9.7 | 0.43 | -0.34 | -0.19 | 4.23 | 4.49 | 4.04 | 1.453 | 1.464 | 143.94 | 28.9 |
| 9.8 | 0.30 | -0.45 | -0.31 | 4.22 | 4.23 | 3.72 | 1.398 | 1.451 | 144.12 | 29.0 |
| 9.9 | 0.15 | -0.34 | -0.42 | 4.46 | 4.06 | 3.89 | 1.403 | 1.475 | 147.96 | 29.5 |
| 10.0 | 0.02 | -0.29 | -0.61 | 4.02 | 3.98 | 3.63 | 1.341 | 1.446 | 146.58 | 29.3 |
| 10.1 | -0.27 | -0.56 | -0.75 | 4.11 | 4.11 | 3.37 | 1.299 | 1.488 | 152.30 | 30.9 |
| 10.2 | -0.14 | -0.82 | -0.73 | 3.87 | 3.79 | 3.21 | 1.245 | 1.455 | 150.38 | 30.6 |
| 10.3 | -0.42 | -0.68 | -0.91 | 3.73 | 3.45 | 3.09 | 1.187 | 1.442 | 150.54 | 31.0 |
| 10.4 | -0.49 | -0.73 | -0.88 | 3.82 | 3.55 | 2.96 | 1.186 | 1.452 | 153.05 | 31.4 |
| 10.5 | -0.64 | -0.85 | -0.92 | 3.48 | 3.70 | 2.69 | 1.137 | 1.447 | 154.05 | 32.0 |
| 10.6 | -0.87 | -1.45 | -1.07 | 3.29 | 3.43 | 2.42 | 1.029 | 1.479 | 158.89 | 34.9 |
| 10.7 | -0.74 | -1.31 | -0.83 | 3.01 | 2.72 | 2.18 | 0.961 | 1.372 | 148.82 | 33.1 |
| 10.8 | -0.66 | -1.23 | -0.79 | 2.90 | 2.60 | 2.00 | 0.938 | 1.332 | 145.81 | 32.4 |
| 10.9 | -0.77 | -1.06 | -0.60 | 3.22 | 2.52 | 1.90 | 0.964 | 1.320 | 145.81 | 31.4 |
| 11.0 | -0.77 | -0.88 | -0.52 | 2.61 | 2.44 | 1.83 | 0.917 | 1.250 | 139.39 | 29.9 |
| 11.1 | -0.71 | -1.01 | -0.37 | 2.70 | 2.38 | 1.82 | 0.924 | 1.245 | 140.07 | 29.5 |
| 11.2 | -0.94 | -1.28 | -0.45 | 2.73 | 2.25 | 1.67 | 0.866 | 1.279 | 145.24 | 32.2 |
| 11.3 | -0.99 | -1.26 | -0.31 | 2.47 | 2.08 | 1.59 | 0.826 | 1.239 | 141.85 | 31.7 |
| 11.4 | -1.15 | -1.00 | -0.13 | 2.11 | 1.70 | 1.60 | 0.773 | 1.165 | 134.65 | 31.1 |
| 11.5 | -1.10 | -0.85 | -0.10 | 2.06 | 1.65 | 1.62 | 0.781 | 1.137 | 132.51 | 29.9 |
| 11.6 | -0.92 | -0.93 | -0.01 | 1.69 | 1.55 | 1.56 | 0.740 | 1.081 | 127.10 | 29.7 |
| 11.7 | -0.81 | -0.82 | 0.04 | 1.56 | 1.36 | 1.56 | 0.726 | 1.028 | 121.89 | 28.8 |
| 11.8 | -0.63 | -0.64 | 0.06 | 1.45 | 1.28 | 1.52 | 0.731 | 0.968 | 115.75 | 26.5 |
| 11.9 | -0.48 | -0.56 | 0.13 | 1.27 | 1.11 | 1.48 | 0.715 | 0.902 | 108.80 | 25.2 |
| 12.0 | -0.17 | -0.37 | 0.21 | 1.26 | 1.15 | 1.53 | 0.778 | 0.847 | 102.99 | 20.8 |
| 12.1 | -0.14 | -0.26 | 0.23 | 1.45 | 1.19 | 1.52 | 0.815 | 0.850 | 104.24 | 19.5 |
| 12.2 | -0.28 | -0.21 | 0.26 | 1.59 | 1.22 | 1.51 | 0.826 | 0.871 | 107.75 | 19.8 |
| 12.3 | -0.25 | -0.10 | 0.31 | 1.45 | 1.29 | 1.47 | 0.834 | 0.842 | 104.92 | 18.5 |
| 12.4 | -0.11 | -0.24 | 0.37 | 1.23 | 1.20 | 1.64 | 0.826 | 0.821 | 103.21 | 18.7 |
| 12.5 | -0.13 | -0.10 | 0.15 | 1.32 | 1.09 | 1.57 | 0.807 | 0.822 | 104.18 | 18.6 |
| 12.6 | -0.18 | -0.05 | 0.18 | 1.42 | 1.14 | 1.59 | 0.828 | 0.836 | 106.75 | 18.4 |
| 12.7 | -0.16 | 0.04 | 0.20 | 1.26 | 1.17 | 1.50 | 0.818 | 0.801 | 103.05 | 17.4 |
| 12.8 | -0.03 | -0.10 | 0.16 | 1.16 | 1.13 | 1.52 | 0.801 | 0.794 | 103.06 | 17.7 |
| 12.9 | 0.04 | 0.01 | 0.19 | 1.22 | 1.14 | 1.48 | 0.825 | 0.775 | 101.31 | 16.3 |
| 13.0 | -0.05 | -0.08 | 0.19 | 1.29 | 1.11 | 1.41 | 0.803 | 0.791 | 104.19 | 17.5 |
| 13.1 | 0.20 | -0.01 | 0.19 | 1.10 | 0.92 | 1.38 | 0.795 | 0.713 | 94.60 | 15.2 |
| 13.2 | -0.38 | 0.11 | -0.16 | 1.26 | 0.90 | 1.25 | 0.709 | 0.803 | 107.43 | 20.3 |
| 13.3 | -0.09 | 0.21 | 0.15 | 1.12 | 0.91 | 1.19 | 0.764 | 0.701 | 94.52 | 15.3 |
| 13.4 | 0.00 | 0.26 | 0.26 | 1.06 | 0.97 | 1.20 | 0.795 | 0.678 | 92.07 | 13.8 |
| 13.5 | 0.09 | 0.30 | 0.36 | 1.04 | 0.98 | 1.13 | 0.815 | 0.643 | 87.95 | 12.3 |
| 14.0 | 0.22 | 0.28 | 0.17 | 1.20 | 0.99 | 1.27 | 0.835 | 0.691 | 98.03 | 13.1 |
| 14.5 | 0.18 | 0.43 | 0.55 | 1.01 | 0.95 | 1.14 | 0.864 | 0.599 | 88.08 | 10.2 |
| 15.0 | 0.23 | 0.35 | 0.24 | 0.91 | 0.92 | 1.25 | 0.818 | 0.629 | 95.70 | 11.6 |
| 15.5 | 0.46 | 0.43 | 0.31 | 0.70 | 0.92 | 0.98 | 0.824 | 0.526 | 82.69 | 8.6 |
| 16.0 | 0.50 | 0.59 | 0.45 | 0.85 | 0.81 | 0.92 | 0.871 | 0.494 | 80.18 | 7.0 |
| 16.5 | 0.55 | 0.50 | 0.51 | 0.70 | 0.72 | 0.71 | 0.837 | 0.424 | 70.83 | 5.8 |
| 17.0 | 0.65 | 0.53 | 0.78 | 0.61 | 0.62 | 0.77 | 0.891 | 0.374 | 64.43 | 4.2 |
| 17.5 | 0.72 | 0.65 | 0.53 | 0.61 | 0.52 | 0.76 | 0.873 | 0.360 | 63.83 | 4.1 |
| 18.0 | 0.76 | 0.83 | 0.58 | 0.52 | 0.48 | 0.62 | 0.902 | 0.300 | 54.73 | 2.8 |
| 18.5 | 0.95 | 0.98 | 0.86 | 0.53 | 0.48 | 0.64 | 1.001 | 0.274 | 51.47 | 1.9 |
| 19.0 | 0.94 | 1.02 | 0.86 | 0.54 | 0.48 | 0.53 | 1.004 | 0.256 | 49.34 | 1.6 |
| 19.5 | 1.27 | 1.28 | 1.14 | 0.36 | 0.42 | 0.41 | 1.124 | 0.176 | 34.87 | 1.0 |
| 20.0 | 1.67 | 1.64 | 1.55 | 0.67 | 0.72 | 0.78 | 1.303 | 0.278 | 56.38 | 3.2 |
| 20.5 | 1.37 | 1.45 | 1.42 | 1.12 | 1.01 | 0.99 | 1.258 | 0.412 | 85.70 | 4.5 |
| 21.0 | 1.44 | 1.54 | 1.51 | 1.15 | 1.12 | 1.57 | 1.316 | 0.486 | 103.49 | 6.0 |
| 21.5 | 1.21 | 1.31 | 1.21 | 1.30 | 1.46 | 1.49 | 1.250 | 0.567 | 123.49 | 7.1 |

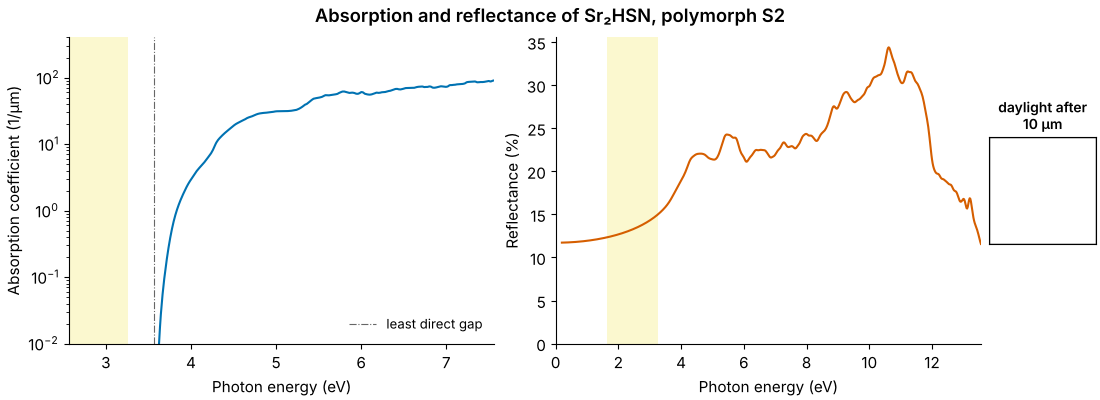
The absorption coefficient of the mean permittivity (left), and the reflectance face on as a mean over polarisations, smoothed by 0.05 eV (middle), moved up by 0.68 eV to HSE06's gap. Yellow marks the visible range. The square is the colour of daylight after 10 µm of the crystal, with no loss to reflection.

Daylight that has passed 10 µm of the crystal has the CIELAB coordinates L* 100, a* 0, b* 0, which is colourless. With no shift it has L* 100, a* -1, b* 1, which is colourless. Daylight and the eye are the CIE's standards, D65 and the observer of 1931. Excitons, which are left out, absorb below the gap, and so could colour it.

These are the most prominent peaks of the mean ε₂ between bands below 14 eV, after smoothing by 0.1 eV. The shares are those of the transitions within 0.25 eV of each, by the shells on which they start and end.

| Energy (eV) | ε₂ | Largest shares |
| --- | --- | --- |
| 5.72 | 4.78 | N p → Sr d 39% and S p → Sr d 18% |
| 8.80 | 5.12 | N p → Sr d 34%, S p → Sr d 26% and Sr d → Sr d 9% |

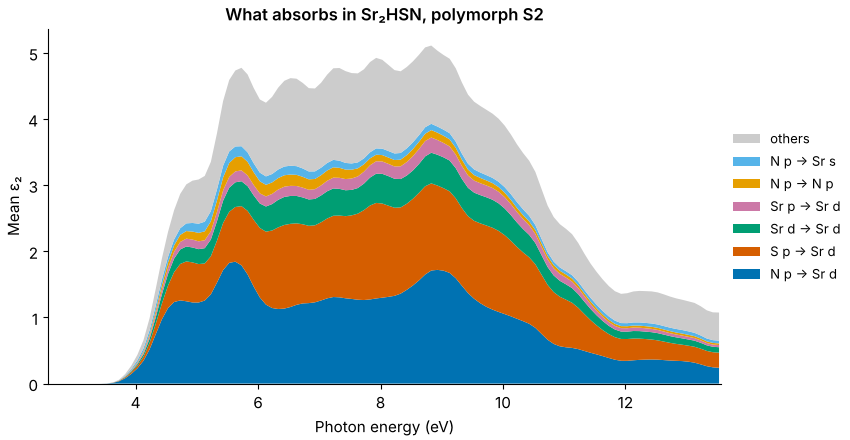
The mean ε₂, moved up by 0.68 eV to HSE06's gap, smoothed by 0.1 eV and split by the shells on which its transitions start and end. The shares are those at the coarser mesh's points, by the states' weights in the atoms' spheres.

#### Energy loss and films

A fast electron loses energy in proportion to −Im(1/ε), which peaks at a plasmon, where ε₁ passes through zero. A peak at which ε₁ stays far from zero comes from transitions between bands, and the main plasmon can lie above the range shown. Local fields, which are left out, move such peaks, and transitions above 30 eV count here only by their static part.

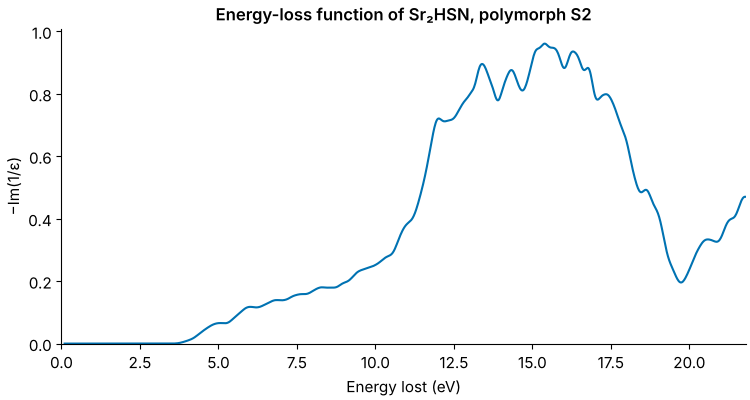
The loss function of the mean permittivity, as fast electrons would see it at small angles, moved up by 0.68 eV to HSE06's gap, smoothed by 0.1 eV.

| Peak (eV) | −Im(1/ε) | ε₁ there | ε₂ there |
| --- | --- | --- | --- |
| 13.40 | 0.90 | 0.17 | 1.08 |
| 15.40 | 0.96 | 0.36 | 0.85 |

A free-standing film of thickness d passes the share |(1 − r²) e^(iδ) / (1 − r² e^(2iδ))|² of the light, with r = (√ε − 1)/(√ε + 1) and δ = 2π √ε d/λ. The table gives it in %, for the mean permittivity.

| Wavelength (nm) | 50 nm | 200 nm | 1000 nm |
| --- | --- | --- | --- |
| 193 | 2.5 | 0.0 | 0.0 |
| 248 | 15.0 | 0.1 | 0.0 |
| 355 | 58.8 | 56.1 | 95.6 |
| 405 | 56.5 | 78.8 | 99.9 |
| 486 | 59.1 | 76.7 | 89.9 |
| 589 | 64.6 | 60.8 | 84.2 |
| 656 | 68.1 | 72.0 | 62.9 |
| 1064 | 83.1 | 79.2 | 91.5 |
| 1550 | 91.0 | 62.3 | 67.0 |
| 2500 | 96.2 | 69.3 | 66.6 |

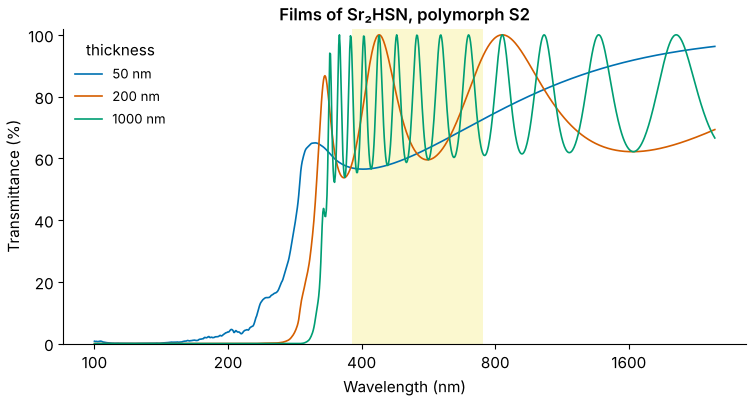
The transmittance of free-standing films of fine grains, with their interference fringes, moved up by 0.68 eV to HSE06's gap. Yellow marks the visible range.

#### Refractive index

Under the gap the principal indices are the roots of the tensor's eigenvalues, and the birefringence is the greatest less the least. The lattice's part, which lowers the index in the infrared, is left out.

| Wavelength (nm) | Least | Middle | Greatest | Mean | Birefringence |
| --- | --- | --- | --- | --- | --- |
| 405 | 2.216 | 2.222 | 2.239 | 2.226 | 0.023 |
| 486 | 2.151 | 2.152 | 2.163 | 2.155 | 0.012 |
| 589 | 2.109 | 2.112 | 2.119 | 2.114 | 0.010 |
| 656 | 2.093 | 2.098 | 2.103 | 2.098 | 0.010 |
| 1064 | 2.056 | 2.062 | 2.064 | 2.061 | 0.008 |
| 1550 | 2.045 | 2.052 | 2.053 | 2.050 | 0.008 |
| 2500 | 2.039 | 2.046 | 2.047 | 2.044 | 0.008 |
| 5000 | 2.036 | 2.043 | 2.044 | 2.041 | 0.008 |

The Abbe number is (n₅₈₉ − 1)/(n₄₈₆ − n₆₅₆) = 1.1136/0.05755 = 19. Infrared phonons and excitons, which are missing, would both lower it.

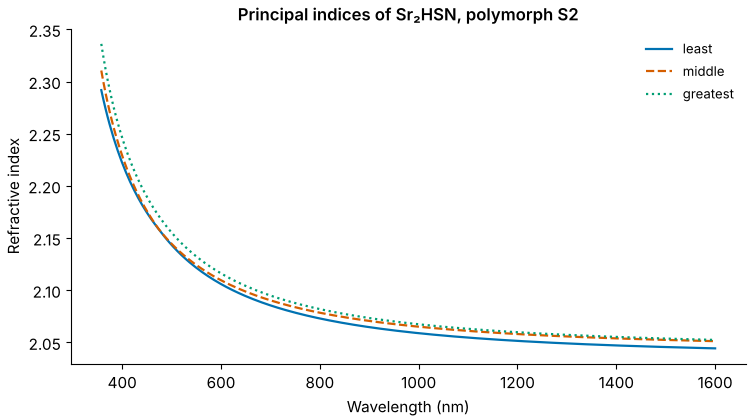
The three principal refractive indices where the crystal doesn't absorb by direct transitions, moved up by 0.68 eV to HSE06's gap. The lattice's part is left out.

Up to 2.67 eV the mean permittivity fits Sellmeier's form n² = 2.2556 + 1.9077 λ²/(λ² − 0.04768), with λ in µm, and misses by 2.0e-04 as a root mean square. From it come the group index, n − λ dn/dλ, and the dispersion of the group velocity, λ³/(2πc²) d²n/dλ². The lattice's part, which turns the dispersion negative in the infrared, is left out.

| Wavelength (nm) | Index | Group index | Dispersion (fs²/mm) |
| --- | --- | --- | --- |
| 486 | 2.155 | 2.436 | 937 |
| 589 | 2.114 | 2.280 | 619 |
| 656 | 2.098 | 2.225 | 509 |
| 1064 | 2.061 | 2.103 | 253 |
| 1550 | 2.050 | 2.069 | 162 |
| 2500 | 2.044 | 2.051 | 97 |

#### Excitons

The band structure's run gave the edges' curvatures along x, y and z, as inverse masses in units of the free electron's: 1.911, 0.693, 0.231 for holes and 3.055, 2.971, 0.777 for electrons. Their means are 0.945 and 2.268, so the reduced mass is μ = 1/(0.945 + 2.268) = 0.311. With the electronic permittivity ε = 4.16, the hydrogen model binds an exciton by 13.606 eV × μ/ε² = 244 meV, at a radius of 0.529 Å × ε/μ = 7.1 Å. That radius is under 8 Å, the least at which the model is trusted here, so the number only says that the exciton is tightly bound.

#### As a solar absorber

A film of thickness d with a mirror behind it absorbs the share 1 − exp(−2αd) of each energy in the standard spectrum AM1.5G (ASTM G173, 1000 W/m²), which gives its short-circuit current J. Its dark current is taken as the emission of a perfect absorber with its gap of 3.5659 eV, without spin–orbit coupling, at 300 K: J₀ = 2πq (kT)³ (x² + 2x + 2) exp(−x)/(h³c²) = 6.58e-54 mA/cm², with q the electron's charge and x the gap over kT. So a weak edge lowers the current, and isn't allowed to raise the open-circuit voltage, V = kT ln(J/J₀ + 1)/q. The efficiency is the greatest power on the diode's curve, J × V × the fill factor, over the sunlight's. All the sunlight above the gap would give 0.3 mA/cm² and 1.0%, which is Shockley and Queisser's limit. Defects, reflection and transport are left out.

| Thickness (nm) | J (mA/cm²) | Share of the light above the gap (%) | V (V) | Fill factor | Efficiency (%) |
| --- | --- | --- | --- | --- | --- |
| 50 | 0.02 | 5 | 3.058 | 0.952 | 0.0 |
| 100 | 0.03 | 9 | 3.074 | 0.952 | 0.1 |
| 200 | 0.05 | 15 | 3.089 | 0.952 | 0.2 |
| 500 | 0.09 | 28 | 3.105 | 0.952 | 0.3 |
| 1000 | 0.13 | 39 | 3.113 | 0.952 | 0.4 |
| 2000 | 0.17 | 49 | 3.120 | 0.952 | 0.5 |
| 5000 | 0.21 | 61 | 3.125 | 0.952 | 0.6 |

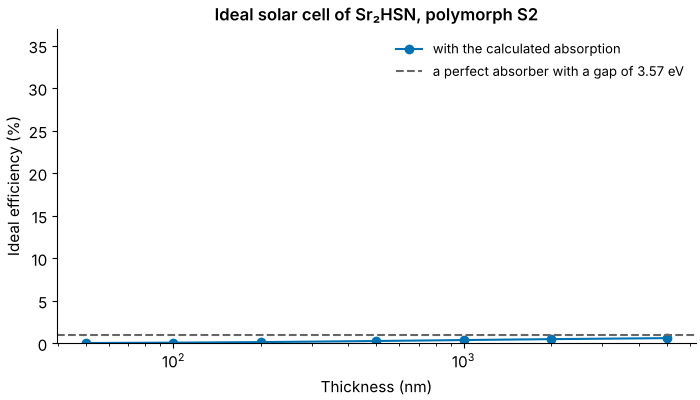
An ideal solar cell's efficiency against the film's thickness, with two passes of the light and a perfect absorber's dark current.

#### Error bars

Each value was found again from the coarser mesh's spectrum, and with the gap raised by its own error bar. Its error bar is the root of the sum of the two changes' squares. That covers the sampling of the Brillouin zone alone, and not along a₃, where both meshes have the same count. The last column has each value with r²SCAN+rVV10's own gap, and so shows how much it hangs on the functional. Neither covers excitons, local fields or the lattice's motion.

|  | Finer mesh | Coarser mesh | Gap raised by its error bar | ± | With no shift |
| --- | --- | --- | --- | --- | --- |
| Mean electronic permittivity after the shift | 4.163 | 4.183 | 4.161 | 0.020 | 4.468 |
| Least principal permittivity | 4.143 | 4.175 | 4.141 | 0.033 | 4.447 |
| Greatest principal permittivity | 4.175 | 4.199 | 4.173 | 0.025 | 4.485 |
| Mean index at 589 nm | 2.1136 | 2.1181 | 2.1129 | 0.0046 | 2.2207 |
| Birefringence at 589 nm without local fields | 0.0103 | 0.0005 | 0.0103 | 0.0099 | 0.0160 |
| Abbe number | 19.3 | 19.6 | 19.4 | 0.3 | 13.1 |
| Energy at which absorption first reaches 1 per µm (eV) | 3.832 | 3.886 | 3.837 | 0.054 | 3.178 |
| Absorption 0.5 eV above the least direct gap (1/µm) | 3.91 | 3.56 | 3.91 | 0.35 | 3.22 |
| Absorption 1 eV above the least direct gap (1/µm) | 21.24 | 16.98 | 21.26 | 4.25 | 17.94 |
| Ideal solar efficiency of a 500 nm film (%) | 0.28 | 0.20 | 0.27 | 0.08 | 2.95 |
| Ideal solar efficiency of a 2 µm film (%) | 0.50 | 0.40 | 0.49 | 0.10 | 3.88 |
| Solar limit of a perfect absorber with the same gap (%) | 1.02 | 1.02 | 1.00 | 0.02 | 5.98 |
| Reflectance at 589 nm (%) | 12.79 | 12.86 | 12.78 | 0.07 | 14.37 |

The error bar of HSE06's gaps is the 0.0051 eV between its two meshes, and covers the mesh alone.

#### Limits

The shift rests on HSE06. Another hybrid can give another gap, which the error bars don't cover.

The exciton's radius is too small for the hydrogen model, so its binding is only a rough size.

Local fields differ between the axes, so they can change the birefringence by far more than its error bar here. A self-consistent response to a field includes them, and this spectrum doesn't.



Further known sources of error: the limited number of empty bands.

## Carrier masses of Sr2HSN (S2)

The bands are VASP's, in r²SCAN, with a Hubbard U where the polymorph has one.

The values are those of state S2, which stands for the polymorph.

### The bands

The cell, in Å, is the one relaxed in r²SCAN+rVV10, with 30 atoms. Tensors below are in its Cartesian frame, directions in square brackets are the nearest short multiples of its vectors, within 8°, and k-points are fractions of its reciprocal vectors.

```
   -4.0138     0.0000     0.0000
    0.0000     0.0000    -6.0119
    0.0000   -23.9270     0.0000
```

The density was found in r²SCAN without spin–orbit coupling, in VASP, with plane waves to 500 eV on a 6×4×2 mesh. rVV10, which serves the forces, is left out.

VASP printed these iterations, with the energy, its change and the residuals:

```
       N       E                     dE             d eps       ncg     rms          rms(c)
DAV:   1    -0.407835092664E+03   -0.40784E+03   -0.24502E+01  6675   0.130E+01    0.428E+01
DAV:   2    -0.405660022426E+03    0.21751E+01   -0.78681E+00  8073   0.984E+00    0.167E+01
DAV:   3    -0.405814937165E+03   -0.15491E+00   -0.23757E+00  7056   0.352E+00    0.454E+00
DAV:   4    -0.405764784491E+03    0.50153E-01   -0.43456E-01  8028   0.221E+00    0.281E+00
DAV:   5    -0.405764172858E+03    0.61163E-03   -0.63531E-02  8235   0.833E-01    0.510E-01
DAV:   6    -0.405762407303E+03    0.17656E-02   -0.68026E-03  7938   0.342E-01    0.179E-01
DAV:   7    -0.405762369189E+03    0.38114E-04   -0.12072E-03  6930   0.994E-02    0.621E-02
DAV:   8    -0.405762379023E+03   -0.98341E-05   -0.88583E-05  5166   0.422E-02    0.313E-02
DAV:   9    -0.405762381232E+03   -0.22091E-05   -0.21999E-05  4014   0.303E-02
   1 F= -.40576238E+03 E0= -.40576238E+03  d E =-.542830E-22
```

Transport needs the bands' slopes within a few kT of each edge, which a uniform mesh smooths over where a valley is narrow. So the levels were found on a 10×8×2 mesh, and its spacing was then halved, up to three times, wherever a band bends sharply near an edge. That gave 209 distinct k-points, 60 of them on the uniform mesh. 21 valence and 9 conduction bands come within 1.2 eV of the edges, and BoltzTraP2 fitted each by a Fourier series that reaches 178 Å in real space. The density, the levels and the fit took 981 s on 60 CPUs (Intel Xeon).

These are the levels in eV that VASP returned at the 160 k-points that come nearest to either edge, with the nearest first. V1 is the highest valence level and C1 the lowest conduction level.

| k | V3 | V2 | V1 | C1 | C2 | C3 |
| --- | --- | --- | --- | --- | --- | --- |
| (0, 0, 0) | 3.1334 | 3.1720 | 3.1830 | 6.1116 | 6.5646 | 6.7625 |
| (0, 0.062, 0) | 3.1290 | 3.1663 | 3.1794 | 6.1241 | 6.6199 | 6.7756 |
| (0, 0, 0.25) | 3.0943 | 3.1385 | 3.1719 | 6.1596 | 6.5087 | 6.6110 |
| (0, 0.125, 0) | 3.1172 | 3.1515 | 3.1690 | 6.1612 | 6.7708 | 6.8136 |
| (0, 0.062, 0.25) | 3.0915 | 3.1329 | 3.1682 | 6.1722 | 6.5212 | 6.6647 |
| (0.05, 0, 0.25) | 3.0864 | 3.0917 | 3.1619 | 6.2288 | 6.5727 | 6.6682 |
| (0, 0, 0.375) | 3.0978 | 3.1187 | 3.1584 | 6.2181 | 6.3950 | 6.6653 |
| (0, 0.125, 0.25) | 3.0843 | 3.1184 | 3.1579 | 6.2092 | 6.5578 | 6.8117 |
| (0, 0.031, 0.375) | 3.0964 | 3.1178 | 3.1575 | 6.2212 | 6.3982 | 6.6783 |
| (0.05, 0, 0) | 3.1069 | 3.1263 | 3.1572 | 6.1815 | 6.6268 | 6.8185 |
| (0.025, 0, 0.375) | 3.0904 | 3.1173 | 3.1572 | 6.2354 | 6.4117 | 6.6786 |
| (0.05, 0.062, 0.25) | 3.0829 | 3.0886 | 3.1568 | 6.2412 | 6.5851 | 6.7202 |
| (0.025, 0.031, 0.375) | 3.0895 | 3.1163 | 3.1561 | 6.2385 | 6.4149 | 6.6915 |
| (0, 0.062, 0.375) | 3.0924 | 3.1152 | 3.1547 | 6.2306 | 6.4076 | 6.7165 |
| (0, 0.188, 0) | 3.1015 | 3.1319 | 3.1537 | 6.2218 | 6.8728 | 6.8827 |
| (0.025, 0.062, 0.375) | 3.0867 | 3.1133 | 3.1528 | 6.2479 | 6.4242 | 6.7293 |
| (0.05, 0, 0.375) | 3.0693 | 3.1126 | 3.1527 | 6.2864 | 6.4608 | 6.7168 |
| (0.05, 0.062, 0) | 3.1023 | 3.1249 | 3.1520 | 6.1938 | 6.6802 | 6.8318 |
| (0.05, 0.031, 0.375) | 3.0688 | 3.1113 | 3.1513 | 6.2895 | 6.4640 | 6.7294 |
| (0, 0.094, 0.375) | 3.0860 | 3.1111 | 3.1503 | 6.2462 | 6.4231 | 6.7769 |
| (0.025, 0.094, 0.375) | 3.0822 | 3.1086 | 3.1477 | 6.2634 | 6.4397 | 6.7892 |
| (0.05, 0.062, 0.375) | 3.0671 | 3.1077 | 3.1474 | 6.2988 | 6.4733 | 6.7662 |
| (0, 0.125, 0.375) | 3.0779 | 3.1056 | 3.1444 | 6.2677 | 6.4443 | 6.8554 |
| (0.05, 0.125, 0.25) | 3.0711 | 3.0819 | 3.1433 | 6.2778 | 6.6215 | 6.8617 |
| (0, 0.188, 0.25) | 3.0758 | 3.0988 | 3.1425 | 6.2696 | 6.6163 | 7.0172 |
| (0.05, 0.094, 0.375) | 3.0645 | 3.1019 | 3.1413 | 6.3142 | 6.4886 | 6.8243 |
| (0.075, 0, 0.375) | 3.0412 | 3.1055 | 3.1413 | 6.3683 | 6.5396 | 6.7758 |
| (0.025, 0, 0.5) | 3.0559 | 3.1370 | 3.1410 | 6.3119 | 6.3168 | 6.7368 |
| (0.025, 0.125, 0.375) | 3.0763 | 3.1024 | 3.1410 | 6.2849 | 6.4610 | 6.8669 |
| (0, 0, 0.5) | 3.0559 | 3.1403 | 3.1404 | 6.2950 | 6.2996 | 6.7255 |
| (0.05, 0, 0.5) | 3.0450 | 3.1297 | 3.1404 | 6.3615 | 6.3675 | 6.7694 |
| (0.025, 0.031, 0.5) | 3.0550 | 3.1361 | 3.1399 | 6.3151 | 6.3199 | 6.7486 |
| (0.075, 0.031, 0.375) | 3.0406 | 3.1041 | 3.1399 | 6.3714 | 6.5427 | 6.7877 |
| (0, 0.031, 0.5) | 3.0544 | 3.1394 | 3.1395 | 6.2982 | 6.3028 | 6.7374 |
| (0.05, 0.031, 0.5) | 3.0445 | 3.1285 | 3.1389 | 6.3647 | 6.3706 | 6.7809 |
| (0.05, 0.125, 0) | 3.0910 | 3.1190 | 3.1388 | 6.2305 | 6.8261 | 6.8702 |
| (0, 0.156, 0.375) | 3.0686 | 3.0990 | 3.1373 | 6.2949 | 6.4712 | 6.9468 |
| (0, 0.062, 0.5) | 3.0502 | 3.1366 | 3.1369 | 6.3077 | 6.3120 | 6.7721 |
| (0.025, 0.062, 0.5) | 3.0524 | 3.1332 | 3.1365 | 6.3246 | 6.3292 | 6.7830 |
| (0.075, 0.062, 0.375) | 3.0387 | 3.1001 | 3.1359 | 6.3806 | 6.5519 | 6.8225 |
| (0, 0.25, 0) | 3.0849 | 3.1112 | 3.1356 | 6.3049 | 6.9497 | 6.9532 |
| (0.05, 0.062, 0.5) | 3.0432 | 3.1252 | 3.1346 | 6.3742 | 6.3797 | 6.8141 |
| (0.05, 0.125, 0.375) | 3.0608 | 3.0942 | 3.1333 | 6.3355 | 6.5097 | 6.8993 |
| (0.075, 0, 0.5) | 3.0236 | 3.1198 | 3.1333 | 6.4410 | 6.4491 | 6.8195 |
| (0.025, 0.156, 0.375) | 3.0693 | 3.0951 | 3.1330 | 6.3120 | 6.4878 | 6.9570 |
| (0, 0.094, 0.5) | 3.0436 | 3.1321 | 3.1327 | 6.3235 | 6.3273 | 6.8267 |
| (0.075, 0.031, 0.5) | 3.0232 | 3.1186 | 3.1317 | 6.4442 | 6.4521 | 6.8302 |
| (0.025, 0.094, 0.5) | 3.0482 | 3.1287 | 3.1311 | 6.3403 | 6.3444 | 6.8370 |
| (0.075, 0.094, 0.375) | 3.0357 | 3.0936 | 3.1296 | 6.3958 | 6.5671 | 6.8770 |
| (0, 0.188, 0.375) | 3.0584 | 3.0918 | 3.1291 | 6.3278 | 6.5035 | 7.0436 |
| (0.05, 0.094, 0.5) | 3.0409 | 3.1198 | 3.1279 | 6.3898 | 6.3948 | 6.8660 |
| (0, 0.125, 0.5) | 3.0351 | 3.1261 | 3.1271 | 6.3452 | 6.3484 | 6.8968 |
| (0.075, 0.062, 0.5) | 3.0219 | 3.1151 | 3.1271 | 6.4536 | 6.4611 | 6.8611 |
| (0.05, 0.188, 0.25) | 3.0541 | 3.0722 | 3.1245 | 6.3375 | 6.6796 | 7.0557 |
| (0, 0.25, 0.25) | 3.0688 | 3.0777 | 3.1244 | 6.3522 | 6.6946 | 7.1814 |
| (0.025, 0.125, 0.5) | 3.0429 | 3.1226 | 3.1241 | 6.3620 | 6.3654 | 6.9060 |
| (0.025, 0.188, 0.375) | 3.0616 | 3.0871 | 3.1241 | 6.3448 | 6.5199 | 7.0516 |
| (0.05, 0.156, 0.375) | 3.0564 | 3.0852 | 3.1241 | 6.3624 | 6.5364 | 6.9851 |
| (0.1, 0, 0.25) | 3.0379 | 3.0735 | 3.1219 | 6.4219 | 6.7486 | 6.8142 |
| (0.075, 0.125, 0.375) | 3.0320 | 3.0852 | 3.1214 | 6.4168 | 6.5881 | 6.9462 |
| (0.05, 0.188, 0) | 3.0764 | 3.1077 | 3.1213 | 6.2904 | 6.9298 | 6.9428 |
| (0, 0.156, 0.5) | 3.0252 | 3.1188 | 3.1203 | 6.3727 | 6.3751 | 6.9764 |
| (0, 0.219, 0.375) | 3.0479 | 3.0842 | 3.1203 | 6.3661 | 6.5409 | 7.1306 |
| (0.075, 0.094, 0.5) | 3.0197 | 3.1094 | 3.1199 | 6.4692 | 6.4760 | 6.9088 |
| (0.05, 0.125, 0.5) | 3.0376 | 3.1127 | 3.1193 | 6.4114 | 6.4156 | 6.9318 |
| (0.1, 0.062, 0.25) | 3.0338 | 3.0679 | 3.1174 | 6.4341 | 6.7610 | 6.8594 |
| (0, 0.312, 0) | 3.0719 | 3.0914 | 3.1173 | 6.4097 | 7.0352 | 7.0419 |
| (0.1, 0, 0.5) | 2.9981 | 3.1048 | 3.1170 | 6.5455 | 6.5580 | 6.8796 |
| (0.025, 0.156, 0.5) | 3.0370 | 3.1152 | 3.1158 | 6.3894 | 6.3921 | 6.9842 |
| (0.025, 0.219, 0.375) | 3.0534 | 3.0789 | 3.1146 | 6.3830 | 6.5572 | 7.1351 |
| (0.05, 0.188, 0.375) | 3.0514 | 3.0753 | 3.1138 | 6.3949 | 6.5683 | 7.0721 |
| (0, 0.188, 0.5) | 3.0149 | 3.1106 | 3.1126 | 6.4056 | 6.4073 | 7.0581 |
| (0.075, 0.156, 0.375) | 3.0276 | 3.0751 | 3.1119 | 6.4435 | 6.6145 | 7.0223 |
| (0, 0.25, 0.375) | 3.0372 | 3.0768 | 3.1112 | 6.4098 | 6.5833 | 7.1955 |
| (0.1, 0.062, 0.5) | 2.9956 | 3.1003 | 3.1111 | 6.5581 | 6.5698 | 6.9153 |
| (0.075, 0.125, 0.5) | 3.0167 | 3.1019 | 3.1106 | 6.4906 | 6.4966 | 6.9682 |
| (0.05, 0.156, 0.5) | 3.0335 | 3.1042 | 3.1093 | 6.4386 | 6.4421 | 7.0054 |
| (0.1, 0, 0) | 3.0324 | 3.0784 | 3.1090 | 6.3767 | 6.7849 | 6.9532 |
| (0.025, 0.188, 0.5) | 3.0310 | 3.1067 | 3.1070 | 6.4223 | 6.4242 | 7.0640 |
| (0, 0.312, 0.25) | 3.0575 | 3.0639 | 3.1061 | 6.4562 | 6.7912 | 7.2514 |
| (0.1, 0.125, 0.25) | 3.0231 | 3.0527 | 3.1053 | 6.4699 | 6.7976 | 6.9768 |
| (0.1, 0.062, 0) | 3.0247 | 3.0754 | 3.1049 | 6.3888 | 6.8318 | 6.9672 |
| (0.025, 0.25, 0.375) | 3.0450 | 3.0709 | 3.1049 | 6.4265 | 6.5995 | 7.1989 |
| (0, 0.219, 0.5) | 3.0135 | 3.1017 | 3.1043 | 6.4440 | 6.4449 | 7.1326 |
| (0.05, 0.25, 0.25) | 3.0364 | 3.0607 | 3.1035 | 6.4191 | 6.7572 | 7.2029 |
| (0.05, 0.219, 0.375) | 3.0458 | 3.0649 | 3.1030 | 6.4328 | 6.6054 | 7.1460 |
| (0.05, 0.25, 0) | 3.0614 | 3.0926 | 3.1026 | 6.3724 | 7.0069 | 7.0121 |
| (0, 0.281, 0.375) | 3.0268 | 3.0700 | 3.1020 | 6.4587 | 6.6306 | 7.2474 |
| (0.075, 0.188, 0.375) | 3.0229 | 3.0639 | 3.1014 | 6.4756 | 6.6461 | 7.0944 |
| (0, 0.375, 0) | 3.0711 | 3.0745 | 3.1007 | 6.5351 | 7.1001 | 7.1469 |
| (0.075, 0.156, 0.5) | 3.0128 | 3.0928 | 3.0999 | 6.5176 | 6.5226 | 7.0325 |
| (0.05, 0.188, 0.5) | 3.0287 | 3.0946 | 3.0983 | 6.4713 | 6.4739 | 7.0788 |
| (0.025, 0.219, 0.5) | 3.0252 | 3.0970 | 3.0981 | 6.4605 | 6.4616 | 7.1364 |
| (0, 0.25, 0.5) | 3.0115 | 3.0926 | 3.0957 | 6.4875 | 6.4876 | 7.1959 |
| (0.1, 0.125, 0.5) | 2.9886 | 3.0876 | 3.0954 | 6.5951 | 6.6046 | 7.0029 |
| (0.025, 0.281, 0.375) | 3.0364 | 3.0635 | 3.0952 | 6.4753 | 6.6467 | 7.2518 |
| (0.1, 0.125, 0) | 3.0039 | 3.0673 | 3.0940 | 6.4246 | 6.9567 | 7.0085 |
| (0.075, 0.219, 0.375) | 3.0179 | 3.0521 | 3.0903 | 6.5129 | 6.6828 | 7.1583 |
| (0, 0.375, 0.25) | 3.0401 | 3.0615 | 3.0895 | 6.5805 | 6.9039 | 7.2134 |
| (0.025, 0.25, 0.5) | 3.0199 | 3.0872 | 3.0890 | 6.5039 | 6.5042 | 7.1990 |
| (0.1, 0.188, 0.25) | 3.0078 | 3.0330 | 3.0884 | 6.5279 | 6.8554 | 7.1114 |
| (0.075, 0.188, 0.5) | 3.0082 | 3.0825 | 3.0882 | 6.5499 | 6.5540 | 7.0958 |
| (0, 0.438, 0) | 3.0618 | 3.0728 | 3.0874 | 6.6797 | 7.0037 | 7.2570 |
| (0, 0.281, 0.5) | 3.0090 | 3.0836 | 3.0872 | 6.5354 | 6.5361 | 7.2503 |
| (0.05, 0.219, 0.5) | 3.0237 | 3.0842 | 3.0869 | 6.5092 | 6.5110 | 7.1458 |
| (0.05, 0.312, 0) | 3.0481 | 3.0765 | 3.0845 | 6.4756 | 7.0926 | 7.0991 |
| (0.05, 0.312, 0.25) | 3.0209 | 3.0495 | 3.0825 | 6.5216 | 6.8530 | 7.2855 |
| (0.025, 0.281, 0.5) | 3.0150 | 3.0776 | 3.0799 | 6.5519 | 6.5524 | 7.2543 |
| (0.1, 0.188, 0) | 2.9757 | 3.0553 | 3.0796 | 6.4826 | 7.0742 | 7.0919 |
| (0, 0.312, 0.5) | 3.0063 | 3.0751 | 3.0790 | 6.5882 | 6.5898 | 7.2911 |
| (0, 0.5, 0) | 3.0547 | 3.0780 | 3.0780 | 6.8395 | 6.8395 | 7.3305 |
| (0, 0.438, 0.25) | 3.0269 | 3.0623 | 3.0763 | 6.7235 | 7.0052 | 7.0898 |
| (0.075, 0.219, 0.5) | 3.0033 | 3.0713 | 3.0760 | 6.5875 | 6.5906 | 7.1569 |
| (0.05, 0.25, 0.5) | 3.0185 | 3.0735 | 3.0754 | 6.5523 | 6.5532 | 7.2073 |
| (0.1, 0.188, 0.5) | 2.9787 | 3.0688 | 3.0739 | 6.6542 | 6.6610 | 7.1082 |
| (0.45, 0, 0) | 2.8607 | 2.8737 | 2.8786 | 6.2208 | 6.3046 | 6.3564 |
| (0.1, 0.25, 0.25) | 2.9875 | 3.0156 | 3.0688 | 6.6067 | 6.9318 | 7.2364 |
| (0.05, 0.375, 0) | 3.0376 | 3.0624 | 3.0687 | 6.5991 | 7.1536 | 7.2037 |
| (0, 0.5, 0.25) | 3.0192 | 3.0671 | 3.0671 | 6.8806 | 6.8806 | 7.1857 |
| (0, 0.375, 0.5) | 3.0003 | 3.0608 | 3.0646 | 6.7079 | 6.7115 | 7.2797 |
| (0.05, 0.375, 0.25) | 3.0092 | 3.0412 | 3.0639 | 6.6442 | 6.9644 | 7.2605 |
| (0.45, 0, 0.25) | 2.8613 | 2.8737 | 2.8772 | 6.2308 | 6.3050 | 6.3194 |
| (0.1, 0.25, 0) | 2.9508 | 3.0414 | 3.0635 | 6.5617 | 7.1578 | 7.1672 |
| (0.05, 0.438, 0) | 3.0302 | 3.0531 | 3.0570 | 6.7413 | 7.0583 | 7.3130 |
| (0.5, 0, 0) | 2.8661 | 2.8790 | 2.8790 | 6.2378 | 6.2378 | 6.3847 |
| (0.15, 0.062, 0.5) | 2.9453 | 3.0519 | 3.0566 | 6.7992 | 6.8499 | 6.9570 |
| (0.15, 0, 0.25) | 2.9808 | 3.0389 | 3.0550 | 6.6981 | 6.9237 | 6.9444 |
| (0.05, 0.312, 0.5) | 3.0089 | 3.0525 | 3.0532 | 6.6526 | 6.6534 | 7.3135 |
| (0.15, 0.062, 0.25) | 2.9760 | 3.0339 | 3.0521 | 6.7111 | 6.9450 | 6.9643 |
| (0.05, 0.5, 0) | 3.0251 | 3.0513 | 3.0513 | 6.8981 | 6.8981 | 7.3863 |
| (0, 0.5, 0.5) | 2.9899 | 3.0500 | 3.0500 | 6.9663 | 6.9663 | 7.0459 |
| (0.1, 0.25, 0.5) | 2.9677 | 3.0469 | 3.0500 | 6.7335 | 6.7377 | 7.2313 |
| (0.05, 0.438, 0.25) | 3.0015 | 3.0377 | 3.0494 | 6.7849 | 7.0624 | 7.1464 |
| (0.1, 0.312, 0.25) | 2.9642 | 3.0039 | 3.0487 | 6.7053 | 7.0253 | 7.3582 |
| (0.15, 0.125, 0.5) | 2.9301 | 3.0418 | 3.0453 | 6.8449 | 6.8837 | 7.0122 |
| (0.5, 0, 0.25) | 2.8646 | 2.8798 | 2.8798 | 6.2496 | 6.2496 | 6.3335 |
| (0.15, 0.125, 0.25) | 2.9657 | 3.0203 | 3.0439 | 6.7489 | 7.0061 | 7.0173 |
| (0.05, 0.5, 0.25) | 2.9979 | 3.0405 | 3.0405 | 6.9391 | 6.9391 | 7.2430 |
| (0.4, 0, 0) | 2.8484 | 2.8639 | 2.8709 | 6.2546 | 6.3733 | 6.3766 |
| (0.45, 0.062, 0) | 2.8611 | 2.8735 | 2.8780 | 6.2551 | 6.3301 | 6.3952 |
| (0.45, 0, 0.5) | 2.8617 | 2.8746 | 2.8748 | 6.2567 | 6.2643 | 6.3515 |
| (0.15, 0, 0) | 3.0068 | 3.0194 | 3.0353 | 6.6591 | 6.9158 | 6.9833 |
| (0.15, 0.062, 0) | 2.9964 | 3.0188 | 3.0324 | 6.6717 | 6.9399 | 6.9990 |
| (0.1, 0.375, 0) | 2.9299 | 3.0172 | 3.0320 | 6.7789 | 7.2969 | 7.3594 |
| (0.4, 0, 0.25) | 2.8491 | 2.8604 | 2.8728 | 6.2626 | 6.3268 | 6.4175 |
| (0.15, 0.188, 0.25) | 2.9530 | 3.0018 | 3.0312 | 6.8078 | 7.0870 | 7.1156 |
| (0.45, 0.062, 0.25) | 2.8612 | 2.8736 | 2.8768 | 6.2652 | 6.3362 | 6.3504 |
| (0.15, 0.188, 0.5) | 2.9169 | 3.0261 | 3.0289 | 6.9128 | 6.9381 | 7.1117 |
| (0.1, 0.312, 0.5) | 2.9577 | 3.0248 | 3.0267 | 6.8316 | 6.8334 | 7.3653 |
| (0.5, 0.062, 0) | 2.8662 | 2.8787 | 2.8787 | 6.2689 | 6.2689 | 6.4150 |
| (0.15, 0.125, 0) | 2.9734 | 3.0133 | 3.0249 | 6.7085 | 7.0079 | 7.0487 |
| (0.5, 0, 0.5) | 2.8630 | 2.8805 | 2.8805 | 6.2779 | 6.2779 | 6.2897 |
| (0.5, 0.062, 0.25) | 2.8645 | 2.8796 | 2.8798 | 6.2779 | 6.2838 | 6.3597 |
| (0.15, 0.25, 0.25) | 2.9378 | 2.9830 | 3.0155 | 6.8849 | 7.1754 | 7.2594 |
| (0.15, 0.188, 0) | 2.9495 | 3.0032 | 3.0148 | 6.7666 | 7.1169 | 7.1443 |
| (0.1, 0.5, 0) | 2.9202 | 3.0129 | 3.0129 | 7.0617 | 7.0617 | 7.5396 |
| (0.15, 0.25, 0.5) | 2.9058 | 3.0072 | 3.0096 | 6.9964 | 7.0111 | 7.2544 |
| (0.4, 0, 0.5) | 2.8495 | 2.8575 | 2.8740 | 6.2859 | 6.2884 | 6.4353 |
| (0.1, 0.375, 0.5) | 2.9502 | 3.0055 | 3.0065 | 6.9468 | 6.9476 | 7.4361 |
| (0.45, 0.062, 0.5) | 2.8609 | 2.8744 | 2.8751 | 6.2908 | 6.2992 | 6.3779 |

BoltzTraP2 returned 3.1830 eV for the valence band's top and 6.1116 eV for the conduction band's bottom. Their difference is a gap of 2.929 eV, against 2.887 eV in the run that relaxed the cell, which had rVV10 and other settings. A semilocal gap is too narrow, and a hybrid functional widens it by mixing in exact exchange. In separate runs in our DFT code, the dielectric-dependent hybrid of r²SCAN made this state's gap 1.517 eV wider than r²SCAN did, so for transport the two sides were moved that much further apart. That matters only for carriers that heat excites across it, and leaves the masses as they are.

A series can swing between its points, so 32 further k-points beside the edges were calculated and kept out of the fit:

| k | V1 calculated | V1 fitted | C1 calculated | C1 fitted |
| --- | --- | --- | --- | --- |
| (−0.003, 0.005, 0.035) | 3.1825 | 3.1825 | 6.1129 | 6.1137 |
| (0.016, −0.014, 0.026) | 3.1764 | 3.1793 | 6.1198 | 6.1211 |
| (0.01, 0.035, −0.096) | 3.1786 | 3.1784 | 6.1254 | 6.1290 |
| (0.041, −0.028, −0.176) | 3.1666 | 3.1656 | 6.1850 | 6.1896 |
| (−0.003, 0.005, −0.464) | 3.1458 | 3.1425 | 6.2730 | 6.2865 |
| (0.016, −0.014, −0.474) | 3.1438 | 3.1416 | 6.2865 | 6.2974 |
| (0.01, 0.035, 0.404) | 3.1531 | 3.1513 | 6.2416 | 6.2495 |
| (0.041, −0.028, 0.324) | 3.1592 | 3.1605 | 6.2402 | 6.2329 |
| (−0.003, 0.13, 0.035) | 3.1675 | 3.1673 | 6.1668 | 6.1675 |
| (0.016, 0.111, 0.026) | 3.1659 | 3.1676 | 6.1582 | 6.1595 |
| (0.01, 0.16, −0.096) | 3.1574 | 3.1569 | 6.2024 | 6.2058 |
| (0.041, 0.097, −0.176) | 3.1564 | 3.1555 | 6.2120 | 6.2164 |
| (−0.003, 0.13, −0.464) | 3.1309 | 3.1279 | 6.3268 | 6.3408 |
| (0.016, 0.111, −0.474) | 3.1322 | 3.1298 | 6.3250 | 6.3364 |
| (0.01, 0.16, 0.404) | 3.1317 | 3.1300 | 6.3184 | 6.3265 |
| (0.041, 0.097, 0.324) | 3.1488 | 3.1504 | 6.2672 | 6.2598 |
| (−0.003, 0.255, 0.035) | 3.1336 | 3.1336 | 6.3143 | 6.3140 |
| (0.016, 0.236, 0.026) | 3.1347 | 3.1349 | 6.2915 | 6.2925 |
| (0.01, 0.285, −0.096) | 3.1218 | 3.1221 | 6.3711 | 6.3672 |
| (0.041, 0.222, −0.176) | 3.1210 | 3.1209 | 6.3339 | 6.3341 |
| (0.397, 0.005, 0.035) | 2.8703 | 2.8703 | 6.2586 | 6.2592 |
| (0.416, −0.014, 0.026) | 2.8741 | 2.8740 | 6.2405 | 6.2379 |
| (0.41, 0.035, −0.096) | 2.8727 | 2.8725 | 6.2570 | 6.2559 |
| (0.441, −0.028, −0.176) | 2.8769 | 2.8766 | 6.2352 | 6.2335 |
| (0.497, 0.005, 0.035) | 2.8791 | 2.8790 | 6.2359 | 6.2383 |
| (−0.484, −0.014, 0.026) | 2.8793 | 2.8790 | 6.2288 | 6.2364 |
| (−0.49, 0.035, −0.096) | 2.8793 | 2.8792 | 6.2424 | 6.2484 |
| (−0.459, −0.028, −0.176) | 2.8786 | 2.8781 | 6.2323 | 6.2357 |
| (0.497, 0.005, −0.464) | 2.8806 | 2.8805 | 6.2731 | 6.2764 |
| (−0.484, −0.014, −0.474) | 2.8804 | 2.8800 | 6.2661 | 6.2747 |
| (−0.49, 0.035, 0.404) | 2.8806 | 2.8805 | 6.2696 | 6.2764 |
| (−0.459, −0.028, 0.324) | 2.8778 | 2.8777 | 6.2443 | 6.2467 |

Over all the bands, weighted by how near each level is to its edge, the root mean square miss is 4.7 meV. The series doesn't overshoot the calculated edges.

### Valleys and band edges

A valley is a minimum of a band's distance from the gap. Minima with a barrier of under 15 meV between them count as one valley, which is placed at a point of symmetry if it holds one, and its depth is that of its lowest point. These lie within 0.3 eV of their edge. Copies are those that symmetry makes, less any that are joined in that way, and more copies or bands hold more carriers at the same energy.

| Carriers | k | Depth (eV) | Copies | Bands |
| --- | --- | --- | --- | --- |
| holes | (0, 0, 0) | 0.000 | 1 | 2 |
| holes | (0, 0, 0.5) | 0.043 | 1 | 1 |
| holes | (0, 0, 0) | 0.050 | 1 | 1 |
| holes | (0, 0, 0) | 0.128 | 1 | 2 |
| holes | (0, 0, 0.5) | 0.226 | 1 | 1 |
| holes | (−0.083, 0, 0) | 0.252 | 2 | 1 |
| electrons | (0, 0, 0) | 0.000 | 1 | 1 |
| electrons | (0.448, 0, 0) | 0.109 | 2 | 1 |
| electrons | (0.5, 0, 0) | 0.126 | 1 | 1 |
| electrons | (0.5, 0, 0.5) | 0.178 | 1 | 2 |
| electrons | (0, 0, 0.5) | 0.188 | 1 | 1 |
| electrons | (0.5, 0, 0) | 0.279 | 1 | 2 |

The highest valence band is 0.36 eV wide among the calculated points, and the lowest conduction band 1.89 eV.

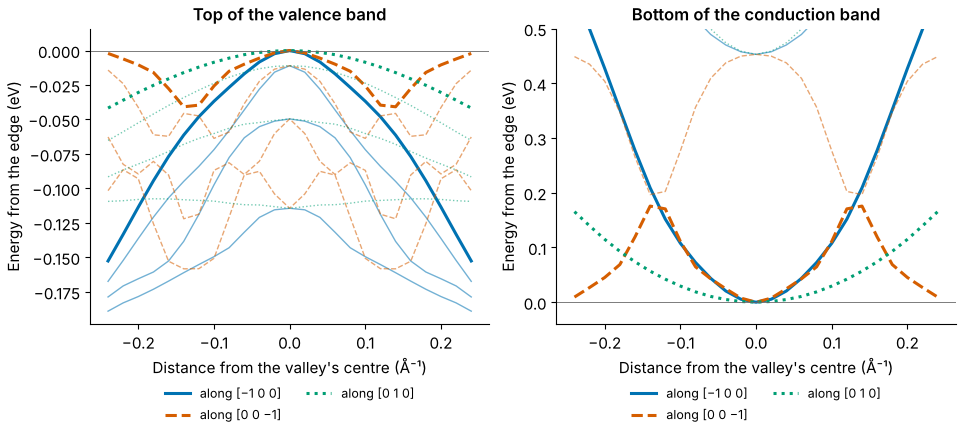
The interpolated bands of Sr2HSN (S2) near each edge, in r²SCAN, along the three principal axes of that side's conductivity. Thick lines are the band at the edge, and thin ones any of the next three that come into view. The two panels have their own scales.

The band at the holes' edge, in eV from that edge, through k = (0, 0, 0):

| Distance (Å⁻¹) | Along [−1 0 0] | Along [0 0 −1] | Along [0 1 0] |
| --- | --- | --- | --- |
| −0.24 | −0.1526 | −0.0021 | −0.0417 |
| −0.22 | −0.1333 | −0.0061 | −0.0360 |
| −0.20 | −0.1135 | −0.0104 | −0.0304 |
| −0.18 | −0.0944 | −0.0159 | −0.0252 |
| −0.16 | −0.0768 | −0.0276 | −0.0205 |
| −0.14 | −0.0613 | −0.0408 | −0.0160 |
| −0.12 | −0.0480 | −0.0396 | −0.0120 |
| −0.10 | −0.0368 | −0.0257 | −0.0085 |
| −0.08 | −0.0267 | −0.0150 | −0.0055 |
| −0.06 | −0.0169 | −0.0099 | −0.0030 |
| −0.04 | −0.0083 | −0.0055 | −0.0014 |
| −0.02 | −0.0023 | −0.0017 | −0.0004 |
| 0.00 | 0.0000 | 0.0000 | 0.0000 |
| 0.02 | −0.0023 | −0.0017 | −0.0004 |
| 0.04 | −0.0083 | −0.0055 | −0.0014 |
| 0.06 | −0.0169 | −0.0099 | −0.0030 |
| 0.08 | −0.0267 | −0.0150 | −0.0055 |
| 0.10 | −0.0368 | −0.0257 | −0.0085 |
| 0.12 | −0.0480 | −0.0396 | −0.0120 |
| 0.14 | −0.0613 | −0.0408 | −0.0160 |
| 0.16 | −0.0768 | −0.0276 | −0.0205 |
| 0.18 | −0.0944 | −0.0159 | −0.0252 |
| 0.20 | −0.1135 | −0.0104 | −0.0304 |
| 0.22 | −0.1333 | −0.0061 | −0.0360 |
| 0.24 | −0.1526 | −0.0021 | −0.0417 |

Its rise is its mean move away from the gap at ±0.04 Å⁻¹, and a parabola has m/mₑ = 3.81 eV Å² × k² over that rise. These masses are the fitted series' at this one point, and the next section's average over all the warm carriers. A rise that is smaller than the fit's miss of 4.7 meV gives only a rough one.

| Along | Rise (meV) | Mass (mₑ) |
| --- | --- | --- |
| [−1 0 0] | 8.30 | 0.73 |
| [0 0 −1] | 5.50 | 1.1 |
| [0 1 0] | 1.40 | 4.4 |

The band at the electrons' edge, in eV from that edge, through k = (0, 0, 0):

| Distance (Å⁻¹) | Along [−1 0 0] | Along [0 0 −1] | Along [0 1 0] |
| --- | --- | --- | --- |
| −0.24 | 0.5633 | 0.0094 | 0.1655 |
| −0.22 | 0.4990 | 0.0269 | 0.1395 |
| −0.20 | 0.4272 | 0.0452 | 0.1149 |
| −0.18 | 0.3520 | 0.0688 | 0.0930 |
| −0.16 | 0.2775 | 0.1193 | 0.0739 |
| −0.14 | 0.2091 | 0.1757 | 0.0568 |
| −0.12 | 0.1519 | 0.1706 | 0.0421 |
| −0.10 | 0.1077 | 0.1111 | 0.0295 |
| −0.08 | 0.0726 | 0.0647 | 0.0189 |
| −0.06 | 0.0437 | 0.0428 | 0.0106 |
| −0.04 | 0.0205 | 0.0245 | 0.0049 |
| −0.02 | 0.0054 | 0.0075 | 0.0013 |
| 0.00 | 0.0000 | 0.0000 | 0.0000 |
| 0.02 | 0.0054 | 0.0075 | 0.0013 |
| 0.04 | 0.0205 | 0.0245 | 0.0049 |
| 0.06 | 0.0437 | 0.0428 | 0.0106 |
| 0.08 | 0.0726 | 0.0647 | 0.0189 |
| 0.10 | 0.1077 | 0.1111 | 0.0295 |
| 0.12 | 0.1519 | 0.1706 | 0.0421 |
| 0.14 | 0.2091 | 0.1757 | 0.0568 |
| 0.16 | 0.2775 | 0.1193 | 0.0739 |
| 0.18 | 0.3520 | 0.0688 | 0.0930 |
| 0.20 | 0.4272 | 0.0452 | 0.1149 |
| 0.22 | 0.4990 | 0.0269 | 0.1395 |
| 0.24 | 0.5633 | 0.0094 | 0.1655 |

Its rises and masses are found in the same way.

| Along | Rise (meV) | Mass (mₑ) |
| --- | --- | --- |
| [−1 0 0] | 20.50 | 0.30 |
| [0 0 −1] | 24.50 | 0.25 |
| [0 1 0] | 4.90 | 1.2 |

### Effective masses

The mass that counts for conduction averages over every valley and band that the carriers occupy. With one time τ between collisions, σ = ne²τ/m, so the calculated σ/τ and n give the tensor 1/m without any knowledge of τ.

For holes at 300 K, BoltzTraP2 returned these densities and conductivities, with σ/τ in 10¹⁶ S/(m s):

| Fermi level into the band (eV) | Holes per cm³ | xx | xy | xz | yy | yz | zz |
| --- | --- | --- | --- | --- | --- | --- | --- |
| −0.240 | 1.05×10¹⁶ | 0.0228 | 0.0000 | 0.0000 | 0.0204 | 0.0000 | 0.0051 |
| −0.220 | 2.28×10¹⁶ | 0.0495 | 0.0000 | 0.0000 | 0.0442 | 0.0000 | 0.0110 |
| −0.200 | 4.95×10¹⁶ | 0.1074 | 0.0000 | 0.0000 | 0.0959 | 0.0000 | 0.0238 |
| −0.180 | 1.07×10¹⁷ | 0.2329 | 0.0000 | 0.0000 | 0.2080 | 0.0000 | 0.0517 |
| −0.160 | 2.33×10¹⁷ | 0.5047 | 0.0000 | 0.0000 | 0.4507 | 0.0000 | 0.1120 |
| −0.140 | 5.04×10¹⁷ | 1.0934 | 0.0000 | 0.0000 | 0.9764 | 0.0000 | 0.2425 |
| −0.120 | 1.09×10¹⁸ | 2.3664 | 0.0000 | 0.0000 | 2.1132 | 0.0000 | 0.5247 |
| −0.100 | 2.36×10¹⁸ | 5.1120 | 0.0000 | 0.0000 | 4.5655 | 0.0000 | 1.1331 |
| −0.080 | 5.08×10¹⁸ | 11.0000 | 0.0000 | 0.0000 | 9.8258 | 0.0000 | 2.4363 |
| −0.060 | 1.09×10¹⁹ | 23.4779 | 0.0000 | 0.0000 | 20.9780 | 0.0000 | 5.1912 |
| −0.040 | 2.29×10¹⁹ | 49.2999 | 0.0000 | 0.0000 | 44.0670 | 0.0000 | 10.8617 |
| −0.020 | 4.71×10¹⁹ | 100.4460 | 0.0000 | 0.0000 | 89.7690 | 0.0000 | 21.9642 |
| 0.000 | 9.28×10¹⁹ | 194.8750 | 0.0000 | 0.0000 | 173.6380 | 0.0000 | 41.9685 |

Between those rows, the 1.0×10¹⁷ holes per cm³ of a net doping of 10¹⁷ have this σ/τ, in the same unit:

```
    0.2169     0.0000     0.0000
    0.0000     0.1937     0.0000
    0.0000     0.0000     0.0481
```

Dividing by ne²/mₑ = 0.2818, also in that unit, gives 1/m in 1/mₑ:

```
    0.770     0.000     0.000
    0.000     0.687     0.000
    0.000     0.000     0.171
```

Its principal masses are 1.3 along [−1 0 0], 1.5 along [0 0 −1] and 5.9 along [0 −1 0]. The conductivity mass of grains side by side is their harmonic mean, 1.84 mₑ. The Fermi level lies 0.182 eV from the edge, inside the gap, where one parabolic band of free electrons would hold 2.21×10¹⁶ per cm³. The density-of-states mass is therefore (1.00×10¹⁷/2.21×10¹⁶)^(2/3) = 2.73 mₑ.

With four different tenths of the k-points left out of the fit, though never the two at the edges, the conductivity mass is 1.867, 1.846, 1.869 and 1.832. Its largest change, 0.026 mₑ, is taken as the error from the sampling.

For electrons at 300 K, BoltzTraP2 returned these densities and conductivities, with σ/τ in 10¹⁶ S/(m s):

| Fermi level into the band (eV) | Electrons per cm³ | xx | xy | xz | yy | yz | zz |
| --- | --- | --- | --- | --- | --- | --- | --- |
| −0.170 | 1.33×10¹⁶ | 0.1063 | 0.0000 | 0.0000 | 0.1022 | 0.0000 | 0.0316 |
| −0.150 | 2.88×10¹⁶ | 0.2303 | 0.0000 | 0.0000 | 0.2215 | 0.0000 | 0.0686 |
| −0.130 | 6.24×10¹⁶ | 0.4988 | 0.0000 | 0.0000 | 0.4796 | 0.0000 | 0.1486 |
| −0.110 | 1.35×10¹⁷ | 1.0786 | 0.0000 | 0.0000 | 1.0369 | 0.0000 | 0.3216 |
| −0.090 | 2.91×10¹⁷ | 2.3258 | 0.0000 | 0.0000 | 2.2349 | 0.0000 | 0.6942 |
| −0.070 | 6.24×10¹⁷ | 4.9850 | 0.0000 | 0.0000 | 4.7864 | 0.0000 | 1.4909 |
| −0.050 | 1.32×10¹⁸ | 10.5545 | 0.0000 | 0.0000 | 10.1188 | 0.0000 | 3.1696 |
| −0.030 | 2.75×10¹⁸ | 21.8230 | 0.0000 | 0.0000 | 20.8685 | 0.0000 | 6.6088 |
| −0.010 | 5.50×10¹⁸ | 43.2900 | 0.0000 | 0.0000 | 41.2624 | 0.0000 | 13.3244 |
| +0.010 | 1.04×10¹⁹ | 80.6944 | 0.0000 | 0.0000 | 76.8258 | 0.0000 | 25.5797 |
| +0.030 | 1.83×10¹⁹ | 139.2460 | 0.0000 | 0.0000 | 133.4660 | 0.0000 | 46.3756 |
| +0.050 | 3.03×10¹⁹ | 221.9860 | 0.0000 | 0.0000 | 216.9190 | 0.0000 | 79.8307 |
| +0.070 | 4.72×10¹⁹ | 330.3040 | 0.0000 | 0.0000 | 332.1230 | 0.0000 | 132.5750 |
| +0.090 | 7.10×10¹⁹ | 466.5530 | 0.0000 | 0.0000 | 481.5060 | 0.0000 | 215.7200 |

Between those rows, the 1.0×10¹⁷ electrons per cm³ of a net doping of 10¹⁷ have this σ/τ, in the same unit:

```
    0.7995     0.0000     0.0000
    0.0000     0.7686     0.0000
    0.0000     0.0000     0.2383
```

Dividing by ne²/mₑ = 0.2818, also in that unit, gives 1/m in 1/mₑ:

```
    2.837     0.000     0.000
    0.000     2.728     0.000
    0.000     0.000     0.846
```

Its principal masses are 0.35 along [−1 0 0], 0.37 along [0 0 −1] and 1.2 along [0 −1 0]. The conductivity mass of grains side by side is their harmonic mean, 0.468 mₑ. The Fermi level lies 0.118 eV from the edge, inside the gap, where one parabolic band of free electrons would hold 2.63×10¹⁷ per cm³. The density-of-states mass is therefore (1.00×10¹⁷/2.63×10¹⁷)^(2/3) = 0.525 mₑ.

With four different tenths of the k-points left out of the fit, though never the two at the edges, the conductivity mass is 0.4772, 0.4600, 0.4688 and 0.4607. Its largest change, 0.0092 mₑ, is taken as the error from the sampling. BoltzTraP2's four fits and sums, for both carriers, took 17 s on 4 CPUs (AMD EPYC).

Hotter carriers reach further from the edge, where a band is no longer a parabola and other valleys begin:

| Carriers | T (K) | Lightest | Middle | Heaviest | Conductivity mass | Density-of-states mass |
| --- | --- | --- | --- | --- | --- | --- |
| holes | 300 | 1.30 | 1.45 | 5.86 | 1.84 | 2.73 |
| holes | 600 | 1.64 | 2.28 | 10.5 | 2.63 | 3.62 |
| holes | 900 | 2.16 | 3.37 | 16.4 | 3.66 | 4.34 |
| electrons | 300 | 0.352 | 0.367 | 1.18 | 0.468 | 0.525 |
| electrons | 600 | 0.465 | 0.490 | 0.817 | 0.554 | 0.712 |
| electrons | 900 | 0.556 | 0.644 | 0.690 | 0.625 | 0.896 |

### The undoped crystal

A band holds carriers as N = 2(m kT/2πħ²)^(3/2) levels at its edge would, with m the density-of-states mass above. Heat then excites nᵢ = √(N_c N_v) exp(−E_g/2kT) of each kind. The gap is 2.929 + 1.517 = 4.446 eV, with the correction from the dielectric-dependent hybrid of r²SCAN, and is kept at its value for atoms at rest. Hybrids differ in how much exact exchange they mix in, and so in the gap. In the calculation of this polymorph's optics, HSE06 widens it by 3.566 − 2.887 = 0.679 eV. That would multiply nᵢ at 300 K by exp((1.517 − 0.679) eV/2kT), which is about 1.1×10⁷, and shows how uncertain nᵢ is.

| T (K) | N_c (per cm³) | N_v (per cm³) | E_g/2kT | nᵢ (per cm³) | Fermi level above the valence top (eV) |
| --- | --- | --- | --- | --- | --- |
| 300 | 9.55×10¹⁸ | 1.13×10²⁰ | 85.98 | 1.50×10⁻¹⁸ | 2.255 |
| 600 | 4.26×10¹⁹ | 4.89×10²⁰ | 42.99 | 30.8 | 2.286 |
| 900 | 1.11×10²⁰ | 1.18×10²¹ | 28.66 | 1.29×10⁸ | 2.315 |

### The Hall effect

With one kind of carrier alone, a Hall measurement gives n/r in place of the carriers' density n. With one time between collisions, the factor r is 1 for a single parabolic band, and departs from it where bands are warped or where light and heavy carriers conduct together. The sums were taken on a mesh of 125×81×21. For each carrier, S is the sum of v²(−∂f/∂E) along an axis, in 1/mₑ, and A is that of the slopes times the band's curvature in the plane of two axes, in 1/mₑ². For a field along axis 3, r₃ = A₁₂/(S₁S₂), and likewise for the others. None is given where the carriers would have to move along an axis with a mass over 3, since they would hop. A time that changes with energy would raise r. The fit and these sums took 9 s on 16 CPUs (AMD EPYC).

For holes, axes 1, 2 and 3 lie along [1 0 0], [0 0 −1] and [0 1 0].

| T (K) | Per cm³ | S₁ | S₂ | S₃ | A₂₃ | A₁₃ | A₁₂ | r₃ |
| --- | --- | --- | --- | --- | --- | --- | --- | --- |
| 300 | 10¹⁷ | 0.7699 | 0.6875 | 0.1707 | 0.1200 | 0.1310 | 0.6152 | 1.16 |
| 300 | 10¹⁹ | 0.7669 | 0.6853 | 0.1696 | 0.1188 | 0.1294 | 0.6116 | 1.16 |
| 300 | 10²⁰ | 0.7437 | 0.6622 | 0.1598 | 0.1078 | 0.1163 | 0.5782 | 1.17 |
| 600 | 10¹⁷ | 0.6084 | 0.4378 | 0.09561 | 0.05716 | 0.05870 | 0.4032 | 1.51 |
| 600 | 10¹⁹ | 0.6076 | 0.4367 | 0.09526 | 0.05687 | 0.05836 | 0.4022 | 1.52 |
| 600 | 10²⁰ | 0.6010 | 0.4263 | 0.09218 | 0.05432 | 0.05545 | 0.3936 | 1.54 |
| 900 | 10¹⁷ | 0.4628 | 0.2964 | 0.06106 | 0.03393 | 0.03152 | 0.2840 | 2.07 |
| 900 | 10¹⁹ | 0.4624 | 0.2959 | 0.06094 | 0.03384 | 0.03142 | 0.2836 | 2.07 |
| 900 | 10²⁰ | 0.4586 | 0.2917 | 0.05986 | 0.03308 | 0.03053 | 0.2802 | 2.09 |

For electrons, axes 1, 2 and 3 lie along [1 0 0], [0 0 −1] and [0 1 0].

| T (K) | Per cm³ | S₁ | S₂ | S₃ | A₂₃ | A₁₃ | A₁₂ | r₁ | r₂ | r₃ |
| --- | --- | --- | --- | --- | --- | --- | --- | --- | --- | --- |
| 300 | 10¹⁷ | 2.838 | 2.727 | 0.8462 | 2.103 | 2.247 | 8.021 | 0.91 | 0.94 | 1.04 |
| 300 | 10¹⁹ | 2.758 | 2.625 | 0.8720 | 2.036 | 2.209 | 7.569 | 0.89 | 0.92 | 1.05 |
| 300 | 10²⁰ | 2.186 | 2.279 | 1.165 | 1.895 | 2.068 | 6.069 | 0.71 | 0.81 | 1.22 |
| 600 | 10¹⁷ | 2.153 | 2.039 | 1.225 | 1.712 | 2.080 | 5.548 | 0.69 | 0.79 | 1.26 |
| 600 | 10¹⁹ | 2.119 | 2.005 | 1.244 | 1.693 | 2.072 | 5.426 | 0.68 | 0.79 | 1.28 |
| 600 | 10²⁰ | 1.900 | 1.769 | 1.376 | 1.557 | 2.028 | 4.643 | 0.64 | 0.78 | 1.38 |
| 900 | 10¹⁷ | 1.797 | 1.553 | 1.449 | 1.378 | 2.014 | 4.088 | 0.61 | 0.77 | 1.46 |
| 900 | 10¹⁹ | 1.786 | 1.538 | 1.456 | 1.368 | 2.012 | 4.042 | 0.61 | 0.77 | 1.47 |
| 900 | 10²⁰ | 1.702 | 1.426 | 1.510 | 1.294 | 1.997 | 3.704 | 0.60 | 0.78 | 1.53 |

### Limits

A mass's error bar is its largest change when a tenth of the k-points is left out of the fit. That covers the sampling alone, and not the functional or the model. Along [0 −1 0] the holes' mass is over 3, so their motion that way would be by hopping, and band transport's values along it aren't to be believed. Two of the holes' bands meet within 0.1 eV of the edge. The series rounds such a crossing, which can move the mass by more than its error bar. Spin–orbit coupling is left out of S2, though heavy elements make up much of a band edge in the run that relaxed the cell, so that side's mass is uncertain. No Boltzmann mobility is given. It would need the static permittivity and the elastic constants of this cell from DFT. Whether the crystal can be doped is a question for its defects.

## Thermoelectric transport in Sr2HSN (S2)

The bands are VASP's, in r²SCAN, with a Hubbard U where the polymorph has one.

The values are those of state S2, which stands for the polymorph. The bands, and any rates of scattering, are those of the calculation of the carriers.

### From the bands alone

The Seebeck coefficient S is the mean entropy that a carrier takes with it, over its charge. It depends on how the time between collisions changes with energy, and not on its size, so with few carriers, all of one kind, the bands nearly settle it. Rigid bands are filled to each doping. Two simple models show how much it hangs on the scattering: one time for all carriers, and a rate in proportion to the density of states, as sound waves give. σ/τ is the conductivity for each second of that one time. A mean S is tr(σS)/tr σ, in which each direction counts by its conductivity, so off-diagonal terms can put it outside the three entries shown. The second model's rate can turn the sign of S, which is that model's doing and no prediction. Where heat excites about as many carriers as the doping gives, electrons and holes cancel in S, which then hangs on the gap and on the ratio of their times.

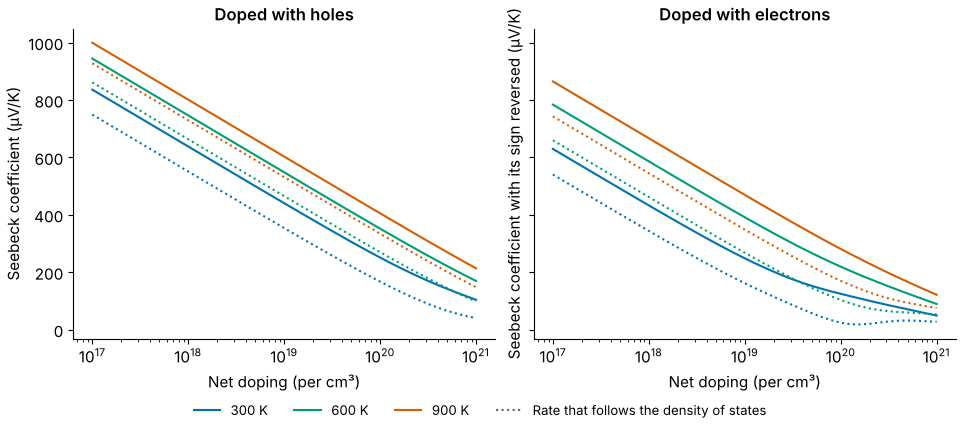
The Seebeck coefficient of Sr2HSN (S2) from its bands alone, for grains side by side. Solid lines give every carrier the same time between collisions, and dotted ones a rate of scattering in proportion to the density of states.

With holes, BoltzTraP2's sums give the following, with S in μV/K:

| T (K) | Net doping per cm³ | Fermi level into the band (eV) | S xx | S yy | S zz | Mean S | Mean S in the second model | σ/τ (S/(m s)) |
| --- | --- | --- | --- | --- | --- | --- | --- | --- |
| 300 | 10¹⁷ | −0.182 | +845 | +831 | +815 | +836 | +749 | 1.53×10¹⁵ |
| 300 | 3×10¹⁷ | −0.153 | +751 | +737 | +721 | +742 | +655 | 4.59×10¹⁵ |
| 300 | 10¹⁸ | −0.122 | +647 | +633 | +617 | +638 | +551 | 1.53×10¹⁶ |
| 300 | 3×10¹⁸ | −0.094 | +553 | +539 | +522 | +544 | +457 | 4.58×10¹⁶ |
| 300 | 10¹⁹ | −0.062 | +450 | +435 | +419 | +441 | +354 | 1.52×10¹⁷ |
| 300 | 3×10¹⁹ | −0.033 | +358 | +342 | +326 | +348 | +262 | 4.53×10¹⁷ |
| 300 | 10²⁰ | +0.002 | +263 | +243 | +228 | +251 | +167 | 1.47×10¹⁸ |
| 300 | 3×10²⁰ | +0.040 | +189 | +162 | +145 | +173 | +93 | 4.11×10¹⁸ |
| 300 | 10²¹ | +0.095 | +122 | +86 | +70 | +104 | +40 | 1.16×10¹⁹ |
| 600 | 10¹⁷ | −0.439 | +960 | +929 | +915 | +945 | +862 | 1.07×10¹⁵ |
| 600 | 3×10¹⁷ | −0.382 | +866 | +835 | +821 | +850 | +767 | 3.22×10¹⁵ |
| 600 | 10¹⁸ | −0.320 | +762 | +731 | +717 | +746 | +663 | 1.07×10¹⁶ |
| 600 | 3×10¹⁸ | −0.263 | +667 | +637 | +622 | +652 | +569 | 3.22×10¹⁶ |
| 600 | 10¹⁹ | −0.201 | +564 | +533 | +519 | +548 | +465 | 1.07×10¹⁷ |
| 600 | 3×10¹⁹ | −0.144 | +470 | +439 | +425 | +454 | +371 | 3.20×10¹⁷ |
| 600 | 10²⁰ | −0.080 | +368 | +337 | +323 | +352 | +270 | 1.05×10¹⁸ |
| 600 | 3×10²⁰ | −0.018 | +277 | +246 | +233 | +262 | +182 | 3.04×10¹⁸ |
| 600 | 10²¹ | +0.058 | +182 | +155 | +144 | +170 | +98 | 9.07×10¹⁸ |
| 900 | 10¹⁷ | −0.727 | +1008 | +991 | +981 | +1000 | +928 | 7.70×10¹⁴ |
| 900 | 3×10¹⁷ | −0.642 | +913 | +896 | +886 | +905 | +833 | 2.31×10¹⁵ |
| 900 | 10¹⁸ | −0.548 | +810 | +793 | +783 | +801 | +730 | 7.70×10¹⁵ |
| 900 | 3×10¹⁸ | −0.463 | +715 | +698 | +688 | +707 | +635 | 2.31×10¹⁶ |
| 900 | 10¹⁹ | −0.370 | +611 | +594 | +584 | +603 | +531 | 7.70×10¹⁶ |
| 900 | 3×10¹⁹ | −0.284 | +517 | +500 | +490 | +509 | +437 | 2.30×10¹⁷ |
| 900 | 10²⁰ | −0.190 | +413 | +397 | +387 | +405 | +334 | 7.61×10¹⁷ |
| 900 | 3×10²⁰ | −0.102 | +320 | +304 | +295 | +312 | +243 | 2.23×10¹⁸ |
| 900 | 10²¹ | +0.001 | +219 | +208 | +200 | +214 | +148 | 6.87×10¹⁸ |

With four different tenths of the k-points left out of the fit, the mean S at 300 K and 10¹⁹ holes per cm³ is +440.0, +439.0, +437.7 and +439.9.

With electrons, BoltzTraP2's sums give the following, with S in μV/K:

| T (K) | Net doping per cm³ | Fermi level into the band (eV) | S xx | S yy | S zz | Mean S | Mean S in the second model | σ/τ (S/(m s)) |
| --- | --- | --- | --- | --- | --- | --- | --- | --- |
| 300 | 10¹⁷ | −0.118 | −622 | −623 | −676 | −630 | −540 | 6.02×10¹⁵ |
| 300 | 3×10¹⁷ | −0.089 | −528 | −529 | −582 | −535 | −446 | 1.81×10¹⁶ |
| 300 | 10¹⁸ | −0.058 | −425 | −427 | −480 | −433 | −344 | 6.00×10¹⁶ |
| 300 | 3×10¹⁸ | −0.028 | −333 | −336 | −389 | −342 | −253 | 1.79×10¹⁷ |
| 300 | 10¹⁹ | +0.009 | −237 | −244 | −299 | −249 | −162 | 5.87×10¹⁷ |
| 300 | 3×10¹⁹ | +0.050 | −163 | −172 | −235 | −178 | −89 | 1.71×10¹⁸ |
| 300 | 10²⁰ | +0.108 | −113 | −107 | −182 | −125 | −24 | 5.29×10¹⁸ |
| 300 | 3×10²⁰ | +0.175 | −83 | −66 | −116 | −87 | −28 | 1.37×10¹⁹ |
| 300 | 10²¹ | +0.294 | −49 | −33 | −60 | −49 | −27 | 4.03×10¹⁹ |
| 600 | 10¹⁷ | −0.313 | −769 | −757 | −854 | −784 | −660 | 5.09×10¹⁵ |
| 600 | 3×10¹⁷ | −0.256 | −675 | −663 | −760 | −690 | −565 | 1.53×10¹⁶ |
| 600 | 10¹⁸ | −0.194 | −571 | −560 | −656 | −586 | −462 | 5.08×10¹⁶ |
| 600 | 3×10¹⁸ | −0.136 | −478 | −466 | −562 | −492 | −368 | 1.52×10¹⁷ |
| 600 | 10¹⁹ | −0.072 | −377 | −364 | −460 | −392 | −268 | 5.04×10¹⁷ |
| 600 | 3×10¹⁹ | −0.011 | −291 | −276 | −369 | −304 | −182 | 1.49×10¹⁸ |
| 600 | 10²⁰ | +0.065 | −209 | −189 | −273 | −219 | −103 | 4.74×10¹⁸ |
| 600 | 3×10²⁰ | +0.150 | −148 | −123 | −189 | −154 | −65 | 1.31×10¹⁹ |
| 600 | 10²¹ | +0.283 | −89 | −62 | −106 | −89 | −53 | 3.94×10¹⁹ |
| 900 | 10¹⁷ | −0.544 | −855 | −828 | −916 | −865 | −743 | 4.51×10¹⁵ |
| 900 | 3×10¹⁷ | −0.458 | −760 | −734 | −822 | −770 | −648 | 1.35×10¹⁶ |
| 900 | 10¹⁸ | −0.365 | −657 | −630 | −718 | −667 | −545 | 4.51×10¹⁶ |
| 900 | 3×10¹⁸ | −0.279 | −562 | −536 | −624 | −572 | −451 | 1.35×10¹⁷ |
| 900 | 10¹⁹ | −0.185 | −460 | −433 | −520 | −470 | −349 | 4.49×10¹⁷ |
| 900 | 3×10¹⁹ | −0.097 | −368 | −341 | −426 | −378 | −259 | 1.34×10¹⁸ |
| 900 | 10²⁰ | +0.005 | −274 | −245 | −325 | −281 | −170 | 4.36×10¹⁸ |
| 900 | 3×10²⁰ | +0.111 | −196 | −165 | −234 | −201 | −111 | 1.25×10¹⁹ |
| 900 | 10²¹ | +0.265 | −120 | −90 | −141 | −122 | −76 | 3.82×10¹⁹ |

With four different tenths of the k-points left out of the fit, the mean S at 300 K and 10¹⁹ electrons per cm³ is −251.2, −246.1, −249.1 and −245.3.

### Limits

The error bar on a Seebeck coefficient from the bands alone is its largest change when a tenth of the k-points is left out of the fit. That covers the sampling alone, and not the functional or the model. Along [0 −1 0] the holes' mass is over 3, so their motion that way would be by hopping, and band transport's values along it aren't to be believed. Two of the holes' bands meet within 0.1 eV of the edge. The series rounds such a crossing, which can move the mass by more than its error bar. Spin–orbit coupling is left out of S2, though heavy elements make up much of a band edge in the run that relaxed the cell, so that side's mass is uncertain. No power factor is given. It would need the static permittivity and the elastic constants of this cell from DFT. The bands are taken as rigid, and as they are at 0 K. Whether the crystal can be doped so far, or survives these temperatures, isn't decided here.
